# Simulated properties of MnAsTe4F, polymorph S26

The nominal charges in MnAsTe4F are Mn +4, As +5, Te -2 and F -1. A structure search gave the polymorphs and their orderings their names. “The learned potential” is the interatomic potential of that search. Our DFT code, like VASP, is a plane-wave DFT code. r²SCAN+EpsX is a hybrid whose share of exact exchange is set by the crystal's calculated ε∞. These logs supplement a report on the compound, whose other calculations supply the inputs that aren't derived here.

S26, an ordered state, as relaxed in r²SCAN+rVV10 with no U, in fractional coordinates:
P1; a 4.200, b 7.986, c 11.899, α 94.1, β 92.6, γ 105.0
Mn 0.618 0.044 0.078
Mn 0.276 0.374 0.056
Te 0.487 0.008 0.322
Te 0.952 0.701 0.586
Te 0.237 0.299 0.823
Te 0.962 0.711 0.822
Te 0.543 0.015 0.835
Te 0.670 0.709 0.100
Te 0.215 0.458 0.326
Te 0.677 0.159 0.539
As 0.741 0.730 0.325
As 0.243 0.428 0.547
F 0.763 0.313 0.081
F 0.160 0.113 0.088
Mn has 6 Te/F at 2.08–3.27 Å; As has 3 or 4 Te at 2.65–3.15 Å (uncounted ones from 3.19); Te–Te contacts of 2.76–2.95 Å.
By those neighbours, the Mn polyhedra share corners and edges with one another and form sheets; the As polyhedra share corners with one another and form chains. All the bonds between cations and anions together form isolated groups and sheets.

A calculation below may use another cell or other axes, or relax the structure again.

## Magnetism of MnAsTe4F, polymorph S26

These runs look for the magnetic ground state. They fix a Hubbard U, try several fillings of the open shells, and go on to compare spin orders where there are any to compare.

Starting structure, polymorph S26, as r²SCAN+rVV10 relaxed it
atoms  volume (Å³ an atom)
14     27.399

Our DFT code, linear response in r²SCAN+U, polymorph S26, in a first state, with U in = Mn 4.0 eV, cell repeated 2×1×1
Crystal: 28 atoms, lattice volume = 767.160 Å³
Mn (atom 2 and its equivalents): n₀ = 5.1896, χ₀ = -0.0547 eV⁻¹, χ = -0.0470 eV⁻¹, U = 2.997 eV
Mn (atom 3 and its equivalents): n₀ = 5.1854, χ₀ = -0.0540 eV⁻¹, χ = -0.0465 eV⁻¹, U = 2.964 eV

Our DFT code, linear response in r²SCAN+U, polymorph S26, in the lowest state of the search below, with U in = Mn 2.98 eV, cell repeated 2×1×1
Crystal: 28 atoms, lattice volume = 767.160 Å³
Mn (atom 2 and its equivalents): n₀ = 5.2090, χ₀ = -0.0645 eV⁻¹, χ = -0.0535 eV⁻¹, U = 3.184 eV
Mn (atom 3 and its equivalents): n₀ = 5.2053, χ₀ = -0.0641 eV⁻¹, χ = -0.0533 eV⁻¹, U = 3.156 eV

U by element, polymorph S26. The U used comes from the state before the last search, as the mean over that element's sites, and the last column is how far it moves when recalculated in that search's lowest state
element  U used (eV)  from             change (eV)
Mn       2.98         linear response  0.19

Occupation-matrix control in r²SCAN+U, polymorph S26, Mn with 3 electrons: 12 of 12 starts converged, and the lowest 11 end within 1 meV an ion of each other
above lowest (eV an ion)  gap (eV)  moments (μB)
0.0000                    0.55      Mn +4.14,+4.15

Our DFT code, U-ramping in r²SCAN+U, polymorph S26 (some columns)
ramp step   1: up U = 0.0000 eV  F+E_penalty+E_count = -75117.91306206 eV  (n_scf = 24, accepted)
ramp step   2: up U = 0.2500 eV  F+E_penalty+E_count = -75117.83098468 eV  (n_scf = 11, accepted)
ramp step   3: up U = 0.5000 eV  F+E_penalty+E_count = -75117.75114369 eV  (n_scf = 11, accepted)
ramp step   4: up U = 1.0000 eV  F+E_penalty+E_count = -75117.59780812 eV  (n_scf = 11, accepted)
ramp step   5: up U = 1.5000 eV  F+E_penalty+E_count = -75117.45239678 eV  (n_scf = 11, accepted)
ramp step   6: up U = 2.2500 eV  F+E_penalty+E_count = -75117.24790932 eV  (n_scf = 12, accepted)
ramp step   7: up U = 2.9800 eV  F+E_penalty+E_count = -75117.06320294 eV  (n_scf = 12, accepted)

The routes to the ground state at that U, polymorph S26. Each is named for its start, which the run is free to leave. The fillings tried have the nominal charge's count of electrons, or one within an electron of it. Where none of them beat the state that the search began with, an element's lowest filling is that state's
route                          E (eV)       gap (eV)  moments (μB)
lowest of all                  -75117.0632  0.548     Mn +4.14,+4.15
each element's lowest filling  -75117.0632  0.548     Mn +4.14,+4.15
Our code's search              -75117.0632  0.548     Mn +4.14,+4.15
U-ramping                      -75117.0632  0.548     Mn +4.14,+4.15

The state that goes on, after relaxation of the cell and atoms in r²SCAN+U+D4, polymorph S26
state      atoms  volume (Å³ an atom)  space group  E (eV)        gap (eV)  moments (μB)
filling 1  14     28.231               P1           -75119.07751  0.656     Mn +4.19,+4.20

The primitive cell to which the supercells and wavevectors below refer, and its spins, polymorph S26
a =   4.2286  -0.0105   0.0032  (Å; length 4.229)
b =  -2.0727   7.8503  -0.0086  (Å; length 8.119)
c =  -0.4916  -1.0754  11.9145  (Å; length 11.973)
element  fractional position   moment (μB)
Mn       0.6314 0.0454 0.0785  +4.19
Mn       0.2895 0.3707 0.0524  +4.20

Collinear spin orders in r²SCAN+U, polymorph S26: the lowest 14 of 40, each against parallel spins in its own supercell (rows of the matrix on the primitive cell)
supercell    spins     above parallel (meV a primitive cell)  gap (eV)
101/010/002  uudd      -5.174                                 0.75
101/021/002  uuuddddu  -5.092                                 0.74
101/011/002  uddu      -5.014                                 0.69
200/010/001  uudd      -4.794                                 0.75
102/013/004  uuuddddu  -4.591                                 0.72
120/040/001  uuuddddu  -4.580                                 0.75
110/020/001  uddu      -4.389                                 0.69
100/010/002  uudd      -4.243                                 0.77
201/010/002  uuuudddd  -4.037                                 0.71
102/012/003  uuuddu    -2.435                                 0.63
300/010/001  uududd    -1.467                                 0.74
110/030/001  uududd    -1.436                                 0.68
130/040/001  uuuddddu  -1.211                                 0.72
201/010/002  uuduuddd  -0.669                                 0.71

The order that is called the lowest from here on, polymorph S26
uudd in 101/010/002

Heisenberg fit, E = −Σ J s·s′ over pairs of unit spins within 12.5 Å, polymorph S26: 40 orders, rms energy 3.456 meV, rms miss of an order that is left out 0.759 meV
pair   distance (Å)  pairs a cell  J (meV)         error (meV)
Mn–Mn  3.35–3.35     2             0.597           0.119
Mn–Mn  4.23–4.23     2             -1.379          0.082
Mn–Mn  5.27–5.27     1             2.744           0.154
Mn–Mn  6.75–6.75     1             -0.021          0.147
Mn–Mn  6.77–6.77     1             -0.054          0.146
Mn–Mn  6.85–6.86     2             -0.122          0.099
Mn–Mn  8.12–8.13     4             0.013           0.046
Mn–Mn  8.46–8.46     2             not determined
Mn–Mn  9.95–9.95     1             not determined
Mn–Mn  9.99–9.99     1             not determined
Mn–Mn  10.07–10.07   2             not determined
Mn–Mn  10.10–10.10   2             not determined
Mn–Mn  10.43–10.43   1             not determined
Mn–Mn  10.89–10.89   2             not determined
Mn–Mn  11.25–11.26   2             not determined
Mn–Mn  11.81–11.81   1             not determined
Mn–Mn  11.97–11.98   3             not determined

Our DFT code, HSE06, polymorph S26, the lowest order, run in supercell 101/010/002
Crystal: 28 atoms, lattice volume = 790.477 Å³
Magnetization: 0.0000 μB (202.0000 up, 202.0000 down)
Absolute magnetization: 19.9247 μB (∫|ρ↑−ρ↓|, with the PAW one-centre terms)
E sigma→0 (E₀):  -150009.281844 eV

Our DFT code, HSE06, polymorph S26, a rival (uu in 100/010/001), run in supercell 101/010/002
Crystal: 28 atoms, lattice volume = 790.477 Å³
Magnetization: 20.0000 μB (212.0000 up, 192.0000 down)
Absolute magnetization: 20.2567 μB (∫|ρ↑−ρ↓|, with the PAW one-centre terms)
E sigma→0 (E₀):  -150009.255383 eV

That rival above the lowest order, polymorph S26. It is the closest among the orders that fit one supercell with the lowest, kept their moments before the hybrid and differ from it in the fitted pairs' alignments. The hybrid's difference is rounded to a hundredth of a meV
functional  meV a primitive cell
r²SCAN+U    5.174
HSE06       13.230
other orders that lie below that rival in r²SCAN+U and weren't run in HSE06: 14, the nearest within 0.082 meV of the lowest

Classical Monte Carlo on the fitted couplings, without anisotropy, polymorph S26. Those that aren't determined keep the damped fit's own values. The order parameter m is the root of the spins' share in their strongest wavevector, and the other columns are the largest cell's. χ is from the net moment's mean square with nothing subtracted, so in a cell with a net moment it grows with the cell
T (K)  m, 480 spins  m, 1536 spins  m, 4224 spins  C (k_B a spin)  χ (μB/T a spin)  net moment / saturation  wavevector
1.87   0.783         0.903          0.892          1.16            0.124            0.003                    0.455 0.75 0.5
2.31   0.754         0.876          0.858          1.17            0.132            0.004                    0.455 0.75 0.5
3.07   0.665         0.827          0.792          1.30            0.132            0.005                    0.455 0.75 0.5
4.07   0.468         0.759          0.742          1.10            0.142            0.005                    0.455 0.75 0.5
5.04   0.386         0.669          0.614          1.34            0.155            0.006                    0.455 0.75 0.5
6.68   0.309         0.299          0.247          1.08            0.132            0.007                    0.455 0.833 0.5
8.87   0.270         0.190          0.131          1.21            0.149            0.008                    0.455 0.75 0.5
11     0.237         0.154          0.104          1.06            0.183            0.010                    0.455 0.75 0.5
14.6   0.210         0.130          0.085          0.78            0.17             0.011                    0.455 0.667 0.625

Peaks in that Monte Carlo, polymorph S26
spins  peak of m's variance (K)  maximum of smoothed C (K)  its height (k_B a spin)
480    3.53                      1.74                       2.01
1536   6.12                      6.22                       1.41
4224   5.84                      5.8                        1.28
peak of m's variance for 8 sets of couplings drawn from the fit's errors, each cooled through half as many temperatures, 480 spins (K): 7.0, 8.12, 7.11, 3.07, 7.45, 5.57, 1.87, 4.19
their standard deviation (K): 2.28
m at the lowest temperature (0.562 K), from the smallest cell to the largest: 0.970, 0.973, 0.964
the largest cell's strongest wavevector at the 36 temperatures below the peak: 0.455 0.75 0.5 at 35; 0.455 0.833 0.5 at 1
its highest m there: 0.965

The lowest order after its own relaxation in r²SCAN+U+D4, polymorph S26. A supercell has its own k-mesh, so this energy doesn't compare with the primitive cell's
state         atoms  volume (Å³ an atom)  space group  E (eV)         gap (eV)  moments (μB)
lowest order  28     28.176               P1           -150238.20518  0.657     Mn +4.19,+4.18,-4.19,-4.18



Our DFT code, the lowest of the runs with spin–orbit coupling, polymorph S26. Fully relativistic potentials give this energy a zero of its own
Magnetization: |M| = 0.0000 μB,  M = (+0.0000, -0.0000, -0.0000) μB
E sigma→0 (E₀):  -150035.641564 eV
--- Hubbard shell moments (per corrected site; Tr N in electrons; μ in μ_B) ---
  shell 0 (Mn): Tr N=5.1913  μ_S=(-1.3107, +4.1526, -1.9249)  μ_L=(-0.0012, +0.0031, -0.0012)  μ=(-1.3118, +4.1556, -1.9262)
  shell 1 (Mn): Tr N=5.1878  μ_S=(-1.3114, +4.1547, -1.9260)  μ_L=(-0.0034, +0.0061, -0.0031)  μ=(-1.3148, +4.1609, -1.9291)
  shell 2 (Mn): Tr N=5.1913  μ_S=(+1.3107, -4.1526, +1.9249)  μ_L=(+0.0012, -0.0031, +0.0012)  μ=(+1.3118, -4.1556, +1.9262)
  shell 3 (Mn): Tr N=5.1878  μ_S=(+1.3114, -4.1547, +1.9260)  μ_L=(+0.0034, -0.0061, +0.0031)  μ=(+1.3148, -4.1609, +1.9291)

### Limits

An order is the lowest only among the collinear ones that were tried, and on the one state of the open shells that they started from. Any temperature is for classical spins with fitted couplings. For an open f shell that isn't half filled, those leave out the shell's large anisotropy, and the temperature is no prediction.

## Thermal expansion and heat capacity of polymorph S26

The phonons here are calculated in the learned interatomic potential that was used for the structure search.

A harmonic crystal doesn't expand. A real one does because its frequencies change with strain, so that straining it can lower the phonons' free energy at the cost of some elastic energy. Two routes are taken. The first expands to first order about the static structure, which gives every direction. The second finds the least of the free energy over several volumes, which also gives the bulk modulus against temperature, but it keeps the static shape of the cell at each volume. Neither includes the change of frequency that the phonons' own amplitudes bring.

### Polymorph S26

The structure (P1, 14 atoms) was taken from DFT and relaxed again in the learned potential, since phonons need a structure at rest in the forces that are used. Its volume went from 27.399 to 26.919 Å³ per atom, a change of −1.8%, and the furthest that an atom moved within the cell was 0.461 Å. The conventional cell is then a = 4.200, b = 7.871 and c = 11.933 Å, with α = 94.2°, β = 91.1° and γ = 106.5°.

The force constants come from moving each of the 14 atoms of the primitive cell by ±0.02 Å along three axes, in a supercell of 210 atoms whose shortest repeat is 18.1 Å. On a mesh of 18×10×6 wave vectors, which avoids Γ, the frequencies reach 12.07 THz and average 4.04 THz. As interpolated, the lowest is imaginary, at 0.40i THz, and the 0.05% of the modes that are imaginary or under 0.1 THz are left out of every sum.

The softest interpolated modes were calculated again in supercells that hold their wave vectors, which are given in the conventional cell's reciprocal axes.

| q | Atoms in the supercell | Lowest mode as interpolated (THz) | Calculated directly (THz) |
| --- | --- | --- | --- |
| (0, 0, 1/2) | 28 | 0.43i | 0.34 |

The mesh's modes are spread as follows, per atom of the crystal. Each mode is divided among the elements by their shares of its kinetic energy.

| Frequency (THz) | All | F | Mn | As | Te |
| --- | --- | --- | --- | --- | --- |
| 0.00 to 0.40 | 0.0075 | 0.0002 | 0.0005 | 0.0009 | 0.0059 |
| 0.40 to 0.80 | 0.0630 | 0.0010 | 0.0034 | 0.0087 | 0.0499 |
| 0.80 to 1.21 | 0.1758 | 0.0024 | 0.0090 | 0.0196 | 0.1448 |
| 1.21 to 1.61 | 0.2493 | 0.0050 | 0.0201 | 0.0273 | 0.1970 |
| 1.61 to 2.01 | 0.2975 | 0.0050 | 0.0265 | 0.0303 | 0.2356 |
| 2.01 to 2.41 | 0.3529 | 0.0040 | 0.0249 | 0.0269 | 0.2971 |
| 2.41 to 2.82 | 0.2779 | 0.0035 | 0.0225 | 0.0316 | 0.2203 |
| 2.82 to 3.22 | 0.0263 | 0.0016 | 0.0078 | 0.0016 | 0.0153 |
| 3.22 to 3.62 | 0.0212 | 0.0034 | 0.0117 | 0.0002 | 0.0059 |
| 3.62 to 4.02 | 0.1417 | 0.0142 | 0.0390 | 0.0005 | 0.0879 |
| 4.02 to 4.43 | 0.1714 | 0.0311 | 0.0467 | 0.0026 | 0.0910 |
| 4.43 to 4.83 | 0.1470 | 0.0340 | 0.0107 | 0.0347 | 0.0676 |
| 4.83 to 5.23 | 0.1762 | 0.0352 | 0.0235 | 0.0328 | 0.0846 |
| 5.23 to 5.63 | 0.2025 | 0.0170 | 0.0330 | 0.0553 | 0.0973 |
| 5.63 to 6.04 | 0.1454 | 0.0144 | 0.0222 | 0.0547 | 0.0541 |
| 6.04 to 6.44 | 0.0865 | 0.0213 | 0.0407 | 0.0129 | 0.0117 |
| 6.44 to 6.84 | 0.1709 | 0.0112 | 0.0269 | 0.0877 | 0.0451 |
| 7.64 to 8.05 | 0.0048 | 0.0032 | 0.0016 | 0.0000 | 0.0001 |
| 8.05 to 8.45 | 0.0190 | 0.0116 | 0.0070 | 0.0000 | 0.0004 |
| 8.45 to 8.85 | 0.0608 | 0.0365 | 0.0234 | 0.0001 | 0.0009 |
| 8.85 to 9.25 | 0.0185 | 0.0139 | 0.0045 | 0.0000 | 0.0002 |
| 9.25 to 9.66 | 0.0099 | 0.0081 | 0.0017 | 0.0000 | 0.0001 |
| 9.66 to 10.06 | 0.0107 | 0.0088 | 0.0018 | 0.0000 | 0.0000 |
| 10.06 to 10.46 | 0.0143 | 0.0118 | 0.0024 | 0.0000 | 0.0001 |
| 10.46 to 10.86 | 0.0310 | 0.0262 | 0.0046 | 0.0000 | 0.0001 |
| 10.86 to 11.27 | 0.0238 | 0.0210 | 0.0027 | 0.0000 | 0.0001 |
| 11.27 to 11.67 | 0.0405 | 0.0361 | 0.0043 | 0.0000 | 0.0001 |
| 11.67 to 12.07 | 0.0524 | 0.0470 | 0.0053 | 0.0000 | 0.0001 |

#### Heat capacity and entropy

With x = hν/kT, a mode adds k·x²eˣ/(eˣ − 1)² to the heat capacity, k[x/(eˣ − 1) − ln(1 − e⁻ˣ)] to the entropy, and hν/2 + kT ln(1 − e⁻ˣ) to the free energy. These are averaged over the mesh, and given per atom. The mean square frequency is 23.50 THz², which corresponds to a Debye temperature of (h/k)·√(5⟨ν²⟩/3) = 300 K.

| T (K) | Free energy (meV) | Energy (meV) | Entropy (k) | Cv (k) | Cv (J/(g K)) |
| --- | --- | --- | --- | --- | --- |
| 0 | 25.09 | 25.09 | 0.0000 | 0.0000 | 0.0000 |
| 30 | 24.74 | 25.84 | 0.4246 | 0.7798 | 0.0688 |
| 40 | 24.26 | 26.65 | 0.6924 | 1.0887 | 0.0961 |
| 50 | 23.55 | 27.70 | 0.9646 | 1.3537 | 0.1195 |
| 75 | 20.76 | 31.20 | 1.6155 | 1.8557 | 0.1638 |
| 100 | 16.64 | 35.57 | 2.1973 | 2.1814 | 0.1926 |
| 125 | 11.34 | 40.52 | 2.7086 | 2.3948 | 0.2114 |
| 150 | 5.01 | 45.84 | 3.1588 | 2.5389 | 0.2241 |
| 200 | −10.29 | 57.19 | 3.9156 | 2.7114 | 0.2394 |
| 250 | −28.53 | 69.09 | 4.5316 | 2.8044 | 0.2476 |
| 300 | −49.20 | 81.30 | 5.0481 | 2.8594 | 0.2524 |
| 350 | −71.93 | 93.71 | 5.4917 | 2.8943 | 0.2555 |
| 400 | −96.44 | 106.23 | 5.8798 | 2.9177 | 0.2576 |
| 450 | −122.54 | 118.84 | 6.2245 | 2.9341 | 0.2590 |
| 500 | −150.03 | 131.51 | 6.5343 | 2.9460 | 0.2601 |
| 600 | −208.73 | 156.97 | 7.0729 | 2.9617 | 0.2615 |
| 700 | −271.70 | 182.53 | 7.5302 | 2.9713 | 0.2623 |
| 800 | −338.34 | 208.17 | 7.9274 | 2.9776 | 0.2629 |
| 900 | −408.19 | 233.85 | 8.2784 | 2.9820 | 0.2633 |
| 1000 | −480.91 | 259.56 | 8.5928 | 2.9851 | 0.2635 |

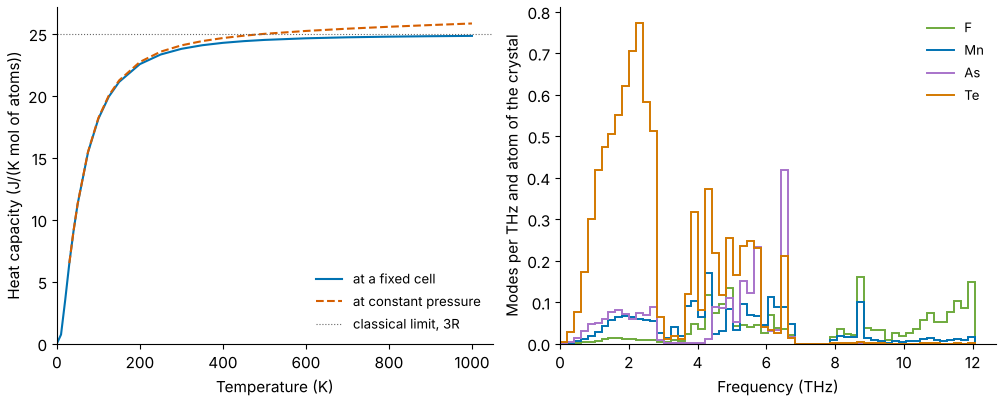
The lattice's heat capacity in S26 (left), and the density of the phonons from which it comes, divided among the elements by their shares of each mode's kinetic energy (right).

#### Stiffness

The cell was strained by ±0.6% in each of the six Voigt directions, with shears as engineering strains, and its atoms were relaxed each time. x, y and z are the Cartesian axes in which the conventional cell's unit vectors are a = (1.000, −0.013, 0.010), b = (−0.272, 0.962, −0.001), c = (−0.031, −0.083, 0.996). Stresses are in GPa, and positive in tension.

| Strain | xx | yy | zz | yz | xz | xy | Energy (meV/atom) | Largest shift (Å) |
| --- | --- | --- | --- | --- | --- | --- | --- | --- |
| +xx | 0.306 | 0.134 | 0.034 | 0.013 | −0.001 | 0.013 | 0.154 | 0.012 |
| −xx | −0.326 | −0.139 | −0.035 | −0.012 | 0.001 | −0.014 | 0.164 | 0.012 |
| +yy | 0.129 | 0.282 | 0.125 | 0.030 | −0.004 | 0.034 | 0.144 | 0.022 |
| −yy | −0.142 | −0.301 | −0.130 | −0.030 | 0.005 | −0.037 | 0.150 | 0.022 |
| +zz | 0.030 | 0.125 | 0.295 | 0.008 | 0.014 | −0.005 | 0.151 | 0.021 |
| −zz | −0.034 | −0.129 | −0.320 | −0.007 | −0.011 | 0.003 | 0.160 | 0.020 |
| +yz | 0.010 | 0.030 | 0.006 | 0.080 | −0.008 | 0.010 | 0.041 | 0.012 |
| −yz | −0.012 | −0.030 | −0.008 | −0.079 | 0.009 | −0.011 | 0.040 | 0.012 |
| +xz | −0.002 | −0.005 | 0.012 | −0.008 | 0.034 | 0.017 | 0.017 | 0.012 |
| −xz | 0.003 | 0.004 | −0.012 | 0.009 | −0.033 | −0.018 | 0.017 | 0.013 |
| +xy | 0.011 | 0.031 | −0.002 | 0.011 | 0.017 | 0.105 | 0.053 | 0.029 |
| −xy | −0.017 | −0.040 | 0.004 | −0.010 | −0.018 | −0.107 | 0.054 | 0.028 |

Each column of the stiffness is the difference between two such stresses over 0.012. So C₁₁ = (0.306 − (−0.326))/0.012 = 52.7 GPa. Making the matrix symmetric and giving it the relaxed structure's symmetry changes no entry by more than 0.3 GPa.

| C (GPa) | xx | yy | zz | yz | xz | xy |
| --- | --- | --- | --- | --- | --- | --- |
| xx | 52.7 | 22.7 | 5.6 | 2.0 | −0.3 | 2.3 |
| yy | 22.7 | 48.6 | 21.2 | 5.0 | −0.7 | 5.9 |
| zz | 5.6 | 21.2 | 51.3 | 1.2 | 2.0 | −0.6 |
| yz | 2.0 | 5.0 | 1.2 | 13.3 | −1.4 | 1.7 |
| xz | −0.3 | −0.7 | 2.0 | −1.4 | 5.6 | 2.9 |
| xy | 2.3 | 5.9 | −0.6 | 1.7 | 2.9 | 17.6 |

Its least eigenvalue is 4.3 GPa, so it resists every strain. Its inverse is the compliance S, and one over the sum of S's upper left nine entries is the static bulk modulus under even pressure, 26.8 GPa.

#### Grüneisen parameters

The force constants were calculated again in each of the twelve strained cells. A mode with eigenvector e and angular frequency ω then has γᵢ = −⟨e|∂D/∂εᵢ|e⟩/(2ω²) = −∂ln ω/∂εᵢ, where D is the dynamical matrix, and its volume parameter is the mean of γ along x, y and z. The optical modes at Γ are these. Modes within 0.005 THz share their mean. No separate long-range electric term is added to the phonons, so the splitting of longitudinal from transverse optical modes is missing at Γ and rough near it.

| Mode | THz | Mostly | γ xx | γ yy | γ zz | γ volume |
| --- | --- | --- | --- | --- | --- | --- |
| 4 | 0.58 | Te 81% | −0.12 | 0.03 | 1.55 | 0.49 |
| 5 | 0.76 | Te 77% | 4.80 | −0.17 | 0.35 | 1.66 |
| 6 | 0.87 | Te 80% | 1.59 | −1.41 | 1.58 | 0.58 |
| 7 | 1.12 | Te 54% | −0.58 | −1.39 | 1.42 | −0.18 |
| 8 | 1.26 | Te 67% | 0.46 | 1.05 | 1.89 | 1.13 |
| 9 | 1.33 | Te 87% | 0.65 | 0.18 | 3.55 | 1.46 |
| 10 | 1.68 | Te 75% | −0.52 | 0.97 | 0.90 | 0.45 |
| 11 | 1.75 | Te 79% | −0.18 | 2.06 | 3.37 | 1.75 |
| 12 | 2.00 | Te 87% | −0.55 | 1.34 | 2.00 | 0.93 |
| 13 | 2.13 | Te 72% | 0.83 | 1.88 | 1.58 | 1.43 |
| 14 | 2.14 | Te 85% | 0.76 | 0.28 | 0.53 | 0.52 |
| 15 | 2.25 | Te 81% | 0.81 | 1.63 | 2.16 | 1.53 |
| 16 | 2.31 | Te 86% | 1.18 | 1.38 | 1.42 | 1.33 |
| 17 | 2.41 | Te 80% | 1.35 | 0.40 | 0.94 | 0.90 |
| 18 | 2.48 | Te 74% | 0.68 | 0.50 | 0.99 | 0.72 |
| 19 | 2.52 | Te 77% | 0.26 | 0.42 | 1.56 | 0.75 |
| 20 | 2.56 | Te 79% | 0.41 | 0.39 | 1.82 | 0.87 |
| 21 | 2.76 | Te 83% | 0.48 | 0.51 | 1.43 | 0.81 |
| 22 | 3.59 | Te 89% | −0.77 | 0.45 | 0.91 | 0.20 |
| 23 | 3.72 | Mn 72% | 1.95 | −0.07 | 0.31 | 0.73 |
| 24 | 4.21 | F 44% | −0.34 | −0.26 | 1.13 | 0.17 |
| 25 | 4.30 | F 45% | −1.36 | −0.06 | 0.98 | −0.15 |
| 26 | 4.43 | Te 66% | −1.44 | 0.36 | −0.29 | −0.46 |
| 27 | 4.52 | Te 82% | −0.61 | −0.03 | 0.45 | −0.07 |
| 28 | 4.93 | Te 35% | −0.40 | 0.63 | 0.78 | 0.34 |
| 29 | 4.98 | Te 82% | −0.91 | −0.35 | −0.67 | −0.64 |
| 30 | 5.24 | Te 54% | −1.12 | 0.39 | −0.17 | −0.30 |
| 31 | 5.42 | Te 52% | −0.29 | 0.56 | −0.11 | 0.05 |
| 32 | 5.50 | Te 50% | −0.29 | 0.33 | −0.20 | −0.05 |
| 33 | 5.63 | Te 38% | 0.31 | 1.22 | 0.23 | 0.58 |
| 34 | 5.74 | As 42% | −0.10 | 0.95 | 0.39 | 0.41 |
| 35 | 6.08 | Te 32% | −0.24 | 0.47 | 0.16 | 0.13 |
| 36 | 6.48 | As 52% | 0.30 | 0.28 | −0.08 | 0.17 |
| 37 | 6.55 | As 62% | −0.09 | 0.28 | 0.49 | 0.23 |
| 38 | 6.74 | Mn 55% | 1.94 | 0.10 | 0.34 | 0.79 |
| 39 | 7.97 | F 68% | 6.52 | 1.39 | 0.51 | 2.81 |
| 40 | 10.38 | F 80% | −0.85 | 1.36 | 0.59 | 0.36 |
| 41 | 10.48 | F 86% | −0.37 | 1.58 | 0.46 | 0.56 |
| 42 | 11.21 | F 92% | 3.44 | 1.06 | 0.42 | 1.64 |

Over the whole mesh, with the branches numbered by frequency at each wave vector:

| Branch | Range (THz) | Mean γ | Its standard deviation | Heat capacity at 300 K (k) | Mostly |
| --- | --- | --- | --- | --- | --- |
| 1 | 0.40i to 1.16 | 1.65 | 2.26 | 0.978 | Te 84% |
| 2 | 0.20 to 1.42 | 1.41 | 1.04 | 0.998 | Te 82% |
| 3 | 0.26 to 1.50 | 1.47 | 0.53 | 0.997 | Te 84% |
| 4 | 0.57 to 1.57 | 1.32 | 0.54 | 0.997 | Te 81% |
| 5 | 0.74 to 1.67 | 1.49 | 0.35 | 0.996 | Te 81% |
| 6 | 0.85 to 1.76 | 1.39 | 0.45 | 0.996 | Te 81% |
| 7 | 1.08 to 1.82 | 1.24 | 0.43 | 0.995 | Te 77% |
| 8 | 1.25 to 1.91 | 1.33 | 0.32 | 0.994 | Te 77% |
| 9 | 1.34 to 1.97 | 1.43 | 0.31 | 0.994 | Te 76% |
| 10 | 1.55 to 2.03 | 1.42 | 0.29 | 0.993 | Te 77% |
| 11 | 1.74 to 2.11 | 1.35 | 0.31 | 0.992 | Te 81% |
| 12 | 1.89 to 2.15 | 1.28 | 0.27 | 0.991 | Te 82% |
| 13 | 1.98 to 2.21 | 1.32 | 0.23 | 0.990 | Te 83% |
| 14 | 2.14 to 2.27 | 1.14 | 0.18 | 0.990 | Te 87% |
| 15 | 2.21 to 2.36 | 1.11 | 0.20 | 0.989 | Te 85% |
| 16 | 2.28 to 2.49 | 1.03 | 0.18 | 0.988 | Te 82% |
| 17 | 2.34 to 2.54 | 0.93 | 0.18 | 0.987 | Te 84% |
| 18 | 2.42 to 2.65 | 0.85 | 0.17 | 0.986 | Te 79% |
| 19 | 2.52 to 2.80 | 0.73 | 0.15 | 0.985 | Te 76% |
| 20 | 2.57 to 2.89 | 0.54 | 0.24 | 0.984 | Te 77% |
| 21 | 2.76 to 3.91 | 0.86 | 0.27 | 0.976 | Mn 42% |
| 22 | 3.60 to 4.00 | 0.54 | 0.21 | 0.969 | Te 68% |
| 23 | 3.73 to 4.12 | 0.56 | 0.16 | 0.967 | Te 60% |
| 24 | 4.16 to 4.37 | 0.66 | 0.22 | 0.962 | Te 46% |
| 25 | 4.30 to 4.43 | 0.03 | 0.14 | 0.960 | Te 63% |
| 26 | 4.42 to 4.68 | −0.32 | 0.27 | 0.957 | Te 46% |
| 27 | 4.52 to 4.83 | −0.37 | 0.27 | 0.954 | Te 48% |
| 28 | 4.68 to 5.00 | 0.05 | 0.34 | 0.950 | Te 41% |
| 29 | 4.93 to 5.07 | −0.13 | 0.34 | 0.948 | Te 47% |
| 30 | 5.12 to 5.31 | −0.24 | 0.30 | 0.944 | Te 57% |
| 31 | 5.27 to 5.47 | 0.20 | 0.22 | 0.941 | Te 40% |
| 32 | 5.35 to 5.59 | 0.20 | 0.15 | 0.938 | Te 51% |
| 33 | 5.48 to 5.73 | 0.16 | 0.22 | 0.935 | Te 48% |
| 34 | 5.66 to 5.86 | 0.20 | 0.20 | 0.932 | As 39% |
| 35 | 5.87 to 6.31 | 0.93 | 0.77 | 0.925 | Mn 39% |
| 36 | 6.07 to 6.48 | 0.81 | 0.52 | 0.918 | Mn 34% |
| 37 | 6.44 to 6.55 | 0.26 | 0.24 | 0.915 | As 60% |
| 38 | 6.51 to 6.73 | 0.63 | 0.64 | 0.912 | As 41% |
| 39 | 7.99 to 8.84 | 1.49 | 0.73 | 0.857 | F 60% |
| 40 | 8.78 to 10.51 | 0.77 | 0.13 | 0.827 | F 77% |
| 41 | 10.49 to 11.72 | 0.79 | 0.18 | 0.774 | F 87% |
| 42 | 11.23 to 12.07 | 1.13 | 0.16 | 0.751 | F 90% |

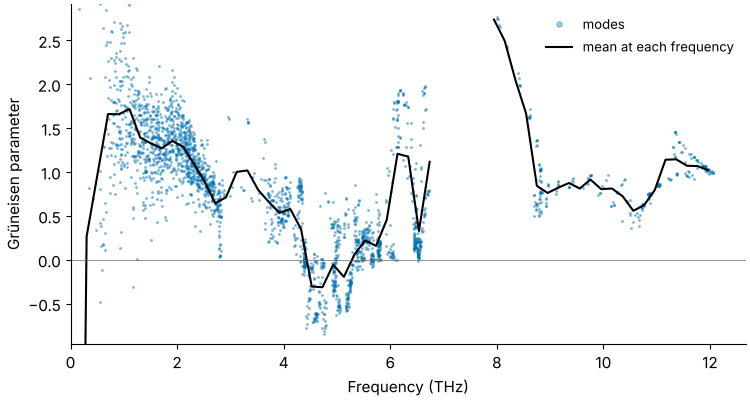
The volume Grüneisen parameters of 2,500 modes of S26 picked at random from the mesh, of which 9 lie outside the plot. A positive one softens as the crystal swells. Modes with a negative one hold 12.4% of the heat capacity at 300 K.

#### Expansion to first order

Warming at a fixed cell builds up a thermal pressure, positive in compression, whose slope with temperature is Σ c·γᵢ/V over the modes, where c is a mode's heat capacity. Letting the cell yield turns that into α = S·Σ c·γ/V. At 300 K, Cv = 2.8594 k per atom and V = 26.919 Å³ per atom, so Cv/V = 1.4666 MPa/K.

| Direction | γ, weighted by heat capacity | Thermal pressure's slope (MPa/K) | α (10⁻⁶/K) |
| --- | --- | --- | --- |
| xx | 1.024 | 1.502 | 25.27 |
| yy | 0.736 | 1.079 | 3.97 |
| zz | 0.669 | 0.981 | 15.39 |
| yz | 0.039 | 0.058 | −3.72 |
| xz | −0.038 | −0.056 | −14.31 |
| xy | 0.006 | 0.008 | −0.88 |

The first three add up to a volume coefficient of 44.6×10⁻⁶/K, and the shears are engineering strains. The tensor's principal values are 3.5, 12.1, 29.0×10⁻⁶/K. Zero-point motion alone swells the static cell by 0.35% in volume. The heat capacity at constant pressure adds T·V·α·C·α, which is 0.0339 k per atom at 300 K.

| T (K) | γ = αBV/Cv | α along a (10⁻⁶/K) | along b | along c | α volume | Volume over the static one (%) | Cp (J/(K mol of atoms)) |
| --- | --- | --- | --- | --- | --- | --- | --- |
| 30 | 1.311 | 13.41 | 1.10 | 6.97 | 19.59 | 0.374 | 6.490 |
| 40 | 1.204 | 16.70 | 1.03 | 9.54 | 25.12 | 0.397 | 9.065 |
| 50 | 1.111 | 18.63 | 1.09 | 11.33 | 28.83 | 0.424 | 11.277 |
| 75 | 0.965 | 21.00 | 1.73 | 13.77 | 34.31 | 0.503 | 15.472 |
| 100 | 0.897 | 22.23 | 2.60 | 14.83 | 37.49 | 0.593 | 18.204 |
| 125 | 0.863 | 23.05 | 3.39 | 15.34 | 39.61 | 0.690 | 20.005 |
| 150 | 0.845 | 23.65 | 4.04 | 15.62 | 41.10 | 0.791 | 21.230 |
| 200 | 0.827 | 24.41 | 4.92 | 15.89 | 42.96 | 1.002 | 22.718 |
| 250 | 0.819 | 24.86 | 5.45 | 16.01 | 44.00 | 1.219 | 23.546 |
| 300 | 0.814 | 25.13 | 5.77 | 16.07 | 44.63 | 1.441 | 24.056 |
| 350 | 0.812 | 25.31 | 5.99 | 16.10 | 45.04 | 1.665 | 24.399 |
| 400 | 0.810 | 25.43 | 6.13 | 16.13 | 45.31 | 1.891 | 24.646 |
| 450 | 0.809 | 25.51 | 6.24 | 16.14 | 45.51 | 2.118 | 24.834 |
| 500 | 0.808 | 25.57 | 6.31 | 16.15 | 45.65 | 2.346 | 24.985 |
| 600 | 0.807 | 25.66 | 6.41 | 16.16 | 45.83 | 2.804 | 25.218 |
| 700 | 0.807 | 25.71 | 6.48 | 16.17 | 45.95 | 3.262 | 25.401 |
| 800 | 0.806 | 25.74 | 6.52 | 16.18 | 46.02 | 3.722 | 25.555 |
| 900 | 0.806 | 25.76 | 6.55 | 16.18 | 46.08 | 4.183 | 25.693 |
| 1000 | 0.806 | 25.78 | 6.57 | 16.18 | 46.11 | 4.644 | 25.820 |

Under 30 K the mesh is too coarse for the few modes that count.

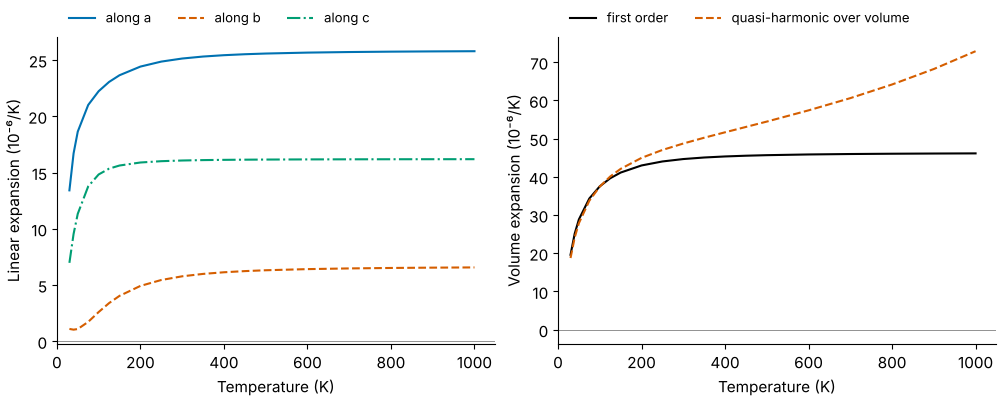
The coefficients of thermal expansion of S26, along the conventional cell's axes to first order (left) and of its volume (right). The quasi-harmonic curve ends where its least free energy leaves the volumes in the fit, or at 1,000 K.

#### The quasi-harmonic approximation over volume

At each of these volumes the cell's shape and the atoms were relaxed in the static potential, and the phonons were calculated again. Energies are in meV per atom, the static one being measured from the static minimum.

| Change (%) | Volume (Å³/atom) | Static energy | Static pressure (GPa) | Lowest mode (THz) | Mean (THz) | Phonons' free energy at 0 K | 300 K | 600 K | 900 K | In the fit |
| --- | --- | --- | --- | --- | --- | --- | --- | --- | --- | --- |
| −3.5 | 25.977 | 2.98 | 1.049 | 0.47i | 4.131 | 25.63 | −47.34 | −205.13 | −402.82 | no |
| −2.0 | 26.381 | 0.94 | 0.573 | 0.44i | 4.099 | 25.43 | −47.83 | −206.06 | −404.21 | yes |
| −1.0 | 26.650 | 0.23 | 0.278 | 0.42i | 4.072 | 25.26 | −48.48 | −207.33 | −406.10 | yes |
| 0.0 | 26.919 | 0.00 | 0.000 | 0.39i | 4.044 | 25.09 | −49.20 | −208.73 | −408.20 | yes |
| 1.0 | 27.188 | 0.22 | −0.259 | 0.37i | 4.023 | 24.95 | −49.71 | −209.73 | −409.68 | yes |
| 2.0 | 27.457 | 0.86 | −0.502 | 0.36i | 3.996 | 24.79 | −50.39 | −211.05 | −411.66 | yes |
| 3.5 | 27.861 | 2.55 | −0.833 | 0.32i | 3.961 | 24.57 | −51.34 | −212.91 | −414.43 | yes |
| 5.0 | 28.265 | 5.02 | −1.126 | 0.31i | 3.926 | 24.36 | −52.31 | −214.80 | −417.27 | yes |
| 7.0 | 28.803 | 9.38 | −1.458 | 0.27i | 3.881 | 24.08 | −53.68 | −217.51 | −421.32 | yes |
| 9.5 | 29.476 | 16.24 | −1.792 | 0.21i | 3.834 | 23.78 | −55.25 | −220.60 | −425.94 | yes |

Modes that are imaginary or under 0.1 THz are left out of the sums, and take their entropy with them. So the fit uses the longest run of volumes round the static one in which a real lowest mode keeps a third of its frequency, the share that is left out changes by under 0.05%, the cell relaxed, and the results lie on smooth curves.

The static energy is fitted by a third-order Birch–Murnaghan curve, which gives the calculated pressures within 0.02 GPa, and the phonons' free energy by a parabola, which misses it at 300 K by at most 0.082 meV per atom. Their sum F is least at the equilibrium volume. There B = V·∂²F/∂V², α = (∂s/∂V)/B with s the entropy, and Cp = Cv + T·V·B·α².

| T (K) | Volume (Å³/atom) | B (GPa) | α volume (10⁻⁶/K) | The same to first order | Cp (J/(K mol of atoms)) |
| --- | --- | --- | --- | --- | --- |
| 0 | 27.0121 | 26.8 | 0.0 | 0.0 | 0.000 |
| 50 | 27.0307 | 26.6 | 27.9 | 28.8 | 11.290 |
| 75 | 27.0515 | 26.4 | 33.7 | 34.3 | 15.486 |
| 100 | 27.0755 | 26.2 | 37.4 | 37.5 | 18.220 |
| 125 | 27.1019 | 26.0 | 40.1 | 39.6 | 20.022 |
| 150 | 27.1297 | 25.8 | 42.1 | 41.1 | 21.247 |
| 200 | 27.1893 | 25.3 | 44.9 | 43.0 | 22.735 |
| 250 | 27.2520 | 24.9 | 47.0 | 44.0 | 23.564 |
| 300 | 27.3170 | 24.4 | 48.7 | 44.6 | 24.079 |
| 350 | 27.3851 | 23.9 | 50.2 | 45.0 | 24.430 |
| 400 | 27.4548 | 23.4 | 51.6 | 45.3 | 24.688 |
| 450 | 27.5267 | 23.0 | 53.0 | 45.5 | 24.892 |
| 500 | 27.6003 | 22.5 | 54.4 | 45.6 | 25.062 |
| 600 | 27.7550 | 21.5 | 57.4 | 45.8 | 25.347 |
| 700 | 27.9191 | 20.5 | 60.6 | 45.9 | 25.600 |
| 800 | 28.0940 | 19.4 | 64.1 | 46.0 | 25.850 |
| 900 | 28.2805 | 18.4 | 68.2 | 46.1 | 26.113 |
| 1000 | 28.4802 | 17.3 | 72.8 | 46.1 | 26.403 |

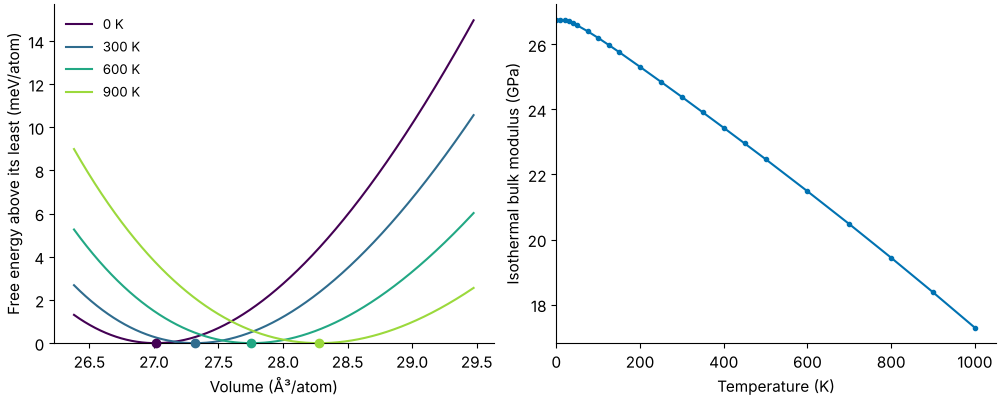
The fitted quasi-harmonic free energy of S26 against volume, each curve measured from its own lowest value, with a dot on each minimum that lies inside the range (left). The bulk modulus is the curvature at the minimum (right).

#### Error bars

The first-order calculation was repeated with a supercell of 98 atoms, a mesh of 14×8×4 and strains of ±1.0%. Its lowest mode is 0.05 THz. At 300 K the two runs give the following.

| Run | α along a (10⁻⁶/K) | along b | along c | α volume | γ = αBV/Cv | Static B (GPa) | Cp (J/(K mol of atoms)) | Entropy (J/(K mol of atoms)) |
| --- | --- | --- | --- | --- | --- | --- | --- | --- |
| Main | 25.13 | 5.77 | 16.07 | 44.63 | 0.81 | 26.76 | 24.06 | 41.97 |
| Repeated | 14.69 | 10.02 | 14.88 | 40.84 | 0.75 | 26.83 | 24.02 | 42.06 |

The fit over volume was repeated without an outer volume.

| Fit | B (GPa) | α volume (10⁻⁶/K) |
| --- | --- | --- |
| All volumes | 24.39 | 48.70 |
| Without the smallest | 24.49 | 48.11 |
| Without the largest | 24.13 | 49.15 |

| Value | Source | Arithmetic | Change |
| --- | --- | --- | --- |
| Volume expansion, first order (10⁻⁶/K) | supercell, mesh and strain | 40.84 − 44.63 | −3.79 |
| Volume expansion, first order (10⁻⁶/K) | the two theories | 48.70 − 44.63 | 4.07 |
| Volume expansion, quasi-harmonic over volume (10⁻⁶/K) | the two theories | 44.63 − 48.70 | −4.07 |
| Volume expansion, quasi-harmonic over volume (10⁻⁶/K) | the fit's range | 48.11 − 48.70 | −0.59 |
| Grüneisen parameter, αBV/Cv | supercell, mesh and strain | 0.75 − 0.81 | −0.06 |
| Grüneisen parameter, αBV/Cv | the two theories | 4.07 × 0.0182, which is BV/Cv in 10⁶ K | 0.07 |
| Cp (J/(K mol of atoms)) | supercell, mesh and strain | 24.02 − 24.06 | −0.04 |
| Cp (J/(K mol of atoms)) | the expansion's bar | 2 × 5.56/44.63 × 0.28, which is Cp − Cv | 0.07 |
| Vibrational entropy (J/(K mol of atoms)) | supercell, mesh and strain | 42.06 − 41.97 | 0.09 |
| Static bulk modulus (GPa) | supercell, mesh and strain | 26.83 − 26.76 | 0.07 |
| Bulk modulus, quasi-harmonic over volume (GPa) | the fit's range | 24.13 − 24.39 | −0.26 |

A value's bar is the root of the sum of the squares of its changes, and at least one in the last place that is printed.

### The polymorph's values

| At 300 K | Value | Error bar | The bar covers |
| --- | --- | --- | --- |
| Volume expansion, first order (10⁻⁶/K) | 44.6 | ±5.6 | supercell, mesh and strain; the two theories |
| Volume expansion, quasi-harmonic over volume (10⁻⁶/K) | 48.7 | ±4.1 | the two theories; the fit's range |
| Grüneisen parameter, αBV/Cv | 0.81 | ±0.09 | supercell, mesh and strain; the two theories |
| Cp (J/(K mol of atoms)) | 24.06 | ±0.08 | supercell, mesh and strain; the expansion's bar |
| Vibrational entropy (J/(K mol of atoms)) | 41.97 | ±0.09 | supercell, mesh and strain |
| Static bulk modulus (GPa) | 26.8 | ±0.1 | supercell, mesh and strain |
| Bulk modulus, quasi-harmonic over volume (GPa) | 24.4 | ±0.3 | the fit's range |
| Cp (J/(g K)) | 0.255 | ±0.001 | supercell, mesh and strain; the expansion's bar |
| Debye temperature of the hot limit, from the mean square frequency (K) | 300 | not calculated | nothing |

The linear expansion of S26 at 300 K, to first order and in 10⁻⁶/K, is:

| Run | Along a | Along b | Along c | Least principal value | Middle | Greatest |
| --- | --- | --- | --- | --- | --- | --- |
| Main | 25.1 | 5.8 | 16.1 | 3.5 | 12.1 | 29.0 |
| Repeated with other settings | 14.7 | 10.0 | 14.9 | 3.9 | 10.1 | 26.9 |

As a test, six supercells were drawn from the harmonic phonons' own distribution of displacements, with zero-point motion. This is the rms force that the harmonic constants miss in them, as a share of the whole, at the first of 100, 300 and 600 K where it passes 40%. A large share need not shift an element's mean frequency much.

| T (K) | All atoms of S26 | F | Mn | As | Te |
| --- | --- | --- | --- | --- | --- |
| 600 | 40% | 48% | 48% | 33% | 36% |

No bar covers anharmonicity beyond the quasi-harmonic level or the functional's error. For these phonons DFT's structure of S26 was relaxed afresh in the learned potential, which changed it by −1.8% in volume and up to 0.46 Å in an atom's place. The phonons are those of the result, which can differ from the search's structure too. With the force constants interpolated between the supercell's own wave vectors, S26 has imaginary modes down to 0.43i THz, which are left out of any sum that meets them. At q = (0, 0, 1/2) in the conventional cell's reciprocal axes, interpolation gives 0.43i THz, and a supercell that holds that wave vector gives 0.34 THz. So that mode is an artefact of the interpolation. False softness tends to overstate the atoms' thermal motion, and makes other values that hang on the lowest modes less sure. The potential has no spins, so magnetic order, its heat capacity and its coupling to the lattice are left out. In S26 40% of the rms force at 600 K isn't harmonic, so its values at that temperature and above are rough. No separate long-range electric term is added to the phonons, so the splitting of longitudinal from transverse optical modes is missing at Γ and rough near it. Values above room temperature assume that the phase survives.

## Thermal conductivity of the lattice of polymorph S26

The phonons here are calculated in the learned interatomic potential that was used for the structure search.

Phonons carry heat in two ways. Each mode travels as a particle until it is scattered, which gives κ = Σ c·v·v·τ/V from its heat capacity c, group velocity v and lifetime τ. Where branches lie closer together than their widths, heat also passes between them like a wave. That second part, the coherence, comes from the terms of the Green–Kubo formula that join two different branches at one wave vector, each weighted by a Lorentzian of their difference in frequency with the sum of their widths. It is negligible in simple crystals, but its share grows with temperature, and it can dominate in large or soft cells. Both need the modes' widths, and so the cubic part of the energy.

### Polymorph S26

The structure (14 atoms in the primitive cell) is at rest in the potential, and its harmonic constants come from a supercell of 210 atoms.

#### How anharmonic it is

Six supercells were drawn at each temperature from the harmonic phonons' own distribution of displacements, with zero-point motion and without modes under 0.3 THz. The measure is the rms of the force that the harmonic constants miss, over the rms of the whole force. Perturbation theory is taken here to be rough where that passes 0.4.

| T (K) | All atoms | F | Mn | As | Te |
| --- | --- | --- | --- | --- | --- |
| 100 | 0.198 | 0.226 | 0.255 | 0.154 | 0.164 |
| 300 | 0.282 | 0.299 | 0.353 | 0.250 | 0.260 |
| 600 | 0.404 | 0.483 | 0.485 | 0.335 | 0.359 |

#### Third-order force constants

Each atom of the primitive cell was moved by ±0.03 Å along each axis, together with each atom within 6.59 Å of it, in a supercell of 98 atoms. That took 22,176 supercells. From the force F on a third atom, Φ = −[F(+,+) − F(+,−) − F(−,+) + F(−,−)]/(4h²), where h is the step. The constants were kept for the 14,606 ordered sets of three atoms, the first in the primitive cell, that all lie within that range of one another. They should not depend on the order of the three, and averaging over the orders changed them by 4.57%. They should also sum to zero over any one atom, since moving the whole crystal costs nothing. The cut-off breaks that rule slightly, and restoring it changed them by 2.07%.

#### Widths

A mode decays into two others, or merges with one, at a rate given by the golden rule, and its width is that rate over 2π. The sum runs over a mesh of 560 wave vectors, of which 282 are distinct, with tetrahedra for the conservation of energy. Natural isotopes add a width that doesn't depend on temperature. Widths here are full widths in THz, and a lifetime is τ = 1/(2π × width). These are the optical modes at Γ. The rule fails for a mode that is wider than its frequency, and overstates the isotopes' width in a flat branch. No separate long-range electric term is added to the phonons, so the splitting of longitudinal from transverse optical modes is missing at Γ and rough near it.

| Mode | THz | Width at 100 K | 300 K | 600 K | From isotopes | Lifetime at 300 K (ps) |
| --- | --- | --- | --- | --- | --- | --- |
| 4 | 0.58 | 0.0080 | 0.0251 | 0.0504 | 0.0000 | 6.35 |
| 5 | 0.76 | 0.0122 | 0.0388 | 0.0780 | 0.0000 | 4.10 |
| 6 | 0.87 | 0.0076 | 0.0239 | 0.0481 | 0.0001 | 6.64 |
| 7 | 1.12 | 0.0088 | 0.0287 | 0.0578 | 0.0001 | 5.54 |
| 8 | 1.26 | 0.0067 | 0.0213 | 0.0429 | 0.0001 | 7.43 |
| 9 | 1.33 | 0.0141 | 0.0438 | 0.0879 | 0.0003 | 3.61 |
| 10 | 1.68 | 0.0122 | 0.0387 | 0.0778 | 0.0004 | 4.08 |
| 11 | 1.75 | 0.0174 | 0.0545 | 0.1094 | 0.0004 | 2.90 |
| 12 | 2.00 | 0.0248 | 0.0764 | 0.1532 | 0.0010 | 2.06 |
| 13 | 2.13 | 0.0195 | 0.0626 | 0.1263 | 0.0008 | 2.51 |
| 14 | 2.14 | 0.0169 | 0.0527 | 0.1059 | 0.0011 | 2.96 |
| 15 | 2.25 | 0.0161 | 0.0530 | 0.1073 | 0.0010 | 2.95 |
| 16 | 2.31 | 0.0150 | 0.0478 | 0.0963 | 0.0009 | 3.27 |
| 17 | 2.41 | 0.0174 | 0.0544 | 0.1093 | 0.0010 | 2.87 |
| 18 | 2.48 | 0.0117 | 0.0372 | 0.0750 | 0.0012 | 4.14 |
| 19 | 2.52 | 0.0268 | 0.0835 | 0.1678 | 0.0009 | 1.89 |
| 20 | 2.56 | 0.0234 | 0.0729 | 0.1466 | 0.0014 | 2.14 |
| 21 | 2.76 | 0.0195 | 0.0608 | 0.1222 | 0.0040 | 2.45 |
| 22 | 3.59 | 0.0331 | 0.1016 | 0.2042 | 0.0000 | 1.57 |
| 23 | 3.72 | 0.0388 | 0.1485 | 0.3067 | 0.0005 | 1.07 |
| 24 | 4.21 | 0.0309 | 0.0973 | 0.1963 | 0.0012 | 1.61 |
| 25 | 4.30 | 0.0341 | 0.1123 | 0.2275 | 0.0038 | 1.37 |
| 26 | 4.43 | 0.0239 | 0.0709 | 0.1418 | 0.0005 | 2.23 |
| 27 | 4.52 | 0.0178 | 0.0520 | 0.1038 | 0.0024 | 2.92 |
| 28 | 4.93 | 0.0225 | 0.0707 | 0.1425 | 0.0030 | 2.16 |
| 29 | 4.98 | 0.0140 | 0.0404 | 0.0805 | 0.0073 | 3.34 |
| 30 | 5.24 | 0.0132 | 0.0392 | 0.0783 | 0.0108 | 3.18 |
| 31 | 5.42 | 0.0226 | 0.0713 | 0.1441 | 0.0020 | 2.17 |
| 32 | 5.50 | 0.0167 | 0.0494 | 0.0989 | 0.0089 | 2.73 |
| 33 | 5.63 | 0.0325 | 0.1003 | 0.2025 | 0.0023 | 1.55 |
| 34 | 5.74 | 0.0196 | 0.0636 | 0.1294 | 0.0013 | 2.45 |
| 35 | 6.08 | 0.0367 | 0.1182 | 0.2401 | 0.0005 | 1.34 |
| 36 | 6.48 | 0.0338 | 0.1048 | 0.2115 | 0.0062 | 1.43 |
| 37 | 6.55 | 0.0152 | 0.0432 | 0.0862 | 0.0056 | 3.26 |
| 38 | 6.74 | 0.1141 | 0.3519 | 0.7091 | 0.0000 | 0.452 |
| 39 | 7.97 | 0.5103 | 1.4017 | 2.7883 | 0.0000 | 0.114 |
| 40 | 10.38 | 0.2201 | 0.5628 | 1.1064 | 0.0000 | 0.283 |
| 41 | 10.48 | 0.2078 | 0.5227 | 1.0247 | 0.0000 | 0.304 |
| 42 | 11.21 | 0.5054 | 1.1200 | 2.1556 | 0.0000 | 0.142 |

Over the whole mesh at 300 K, with the branches numbered by frequency and the means weighted by heat capacity:

| Branch | Mean THz | Heat capacity (kJ/(m³ K)) | Mean speed (km/s) | Mean width (THz) | Particle conductivity (mW/(m K)) |
| --- | --- | --- | --- | --- | --- |
| 1 | 0.81 | 36.0 | 0.955 | 0.0285 | 138.3 |
| 2 | 0.98 | 36.5 | 0.940 | 0.0285 | 105.5 |
| 3 | 1.10 | 36.5 | 0.852 | 0.0302 | 75.1 |
| 4 | 1.20 | 36.5 | 0.791 | 0.0309 | 51.7 |
| 5 | 1.32 | 36.5 | 0.728 | 0.0322 | 45.0 |
| 6 | 1.41 | 36.5 | 0.713 | 0.0344 | 39.9 |
| 7 | 1.52 | 36.5 | 0.637 | 0.0355 | 29.3 |
| 8 | 1.62 | 36.4 | 0.567 | 0.0370 | 22.4 |
| 9 | 1.72 | 36.4 | 0.530 | 0.0412 | 17.3 |
| 10 | 1.82 | 36.4 | 0.498 | 0.0457 | 12.7 |
| 11 | 1.93 | 36.3 | 0.388 | 0.0489 | 7.2 |
| 12 | 2.04 | 36.3 | 0.336 | 0.0546 | 4.7 |
| 13 | 2.13 | 36.3 | 0.345 | 0.0574 | 4.8 |
| 14 | 2.21 | 36.3 | 0.250 | 0.0557 | 2.6 |
| 15 | 2.28 | 36.2 | 0.256 | 0.0578 | 2.6 |
| 16 | 2.37 | 36.2 | 0.316 | 0.0634 | 3.7 |
| 17 | 2.46 | 36.2 | 0.325 | 0.0656 | 4.0 |
| 18 | 2.55 | 36.1 | 0.290 | 0.0732 | 3.0 |
| 19 | 2.68 | 36.1 | 0.294 | 0.0781 | 2.8 |
| 20 | 2.77 | 36.0 | 0.287 | 0.0776 | 3.0 |
| 21 | 3.39 | 35.7 | 1.092 | 0.1487 | 22.8 |
| 22 | 3.85 | 35.5 | 0.372 | 0.1227 | 3.4 |
| 23 | 3.98 | 35.4 | 0.342 | 0.1564 | 2.4 |
| 24 | 4.28 | 35.2 | 0.178 | 0.1367 | 0.6 |
| 25 | 4.38 | 35.2 | 0.146 | 0.1309 | 0.6 |
| 26 | 4.54 | 35.1 | 0.281 | 0.1086 | 1.6 |
| 27 | 4.69 | 35.0 | 0.355 | 0.0787 | 4.9 |
| 28 | 4.93 | 34.8 | 0.246 | 0.0816 | 2.1 |
| 29 | 5.01 | 34.7 | 0.170 | 0.0897 | 0.7 |
| 30 | 5.22 | 34.6 | 0.256 | 0.0692 | 2.3 |
| 31 | 5.37 | 34.5 | 0.249 | 0.1109 | 1.9 |
| 32 | 5.49 | 34.4 | 0.274 | 0.0954 | 2.1 |
| 33 | 5.63 | 34.3 | 0.254 | 0.0664 | 2.1 |
| 34 | 5.77 | 34.1 | 0.232 | 0.0839 | 1.4 |
| 35 | 6.08 | 33.9 | 0.512 | 0.2453 | 3.0 |
| 36 | 6.36 | 33.6 | 0.509 | 0.2313 | 2.4 |
| 37 | 6.49 | 33.5 | 0.149 | 0.0942 | 0.5 |
| 38 | 6.59 | 33.4 | 0.290 | 0.1979 | 1.0 |
| 39 | 8.56 | 31.4 | 0.779 | 0.8407 | 1.7 |
| 40 | 9.49 | 30.3 | 1.424 | 0.6764 | 6.0 |
| 41 | 11.08 | 28.4 | 1.005 | 0.5923 | 2.9 |
| 42 | 11.75 | 27.5 | 0.769 | 0.8788 | 1.3 |

The heat capacity comes to 1.47 MJ/(m³ K), and the last column to 0.643 W/(m K). The mean mode moves at 0.48 km/s and has a width of 0.14 THz, against a mean spacing between branches of 12.07/42 = 0.29 THz. Weighted by the particle conductivity, the median speed is 1.24 km/s, the median lifetime 5.5 ps and the median mean free path 6.2 nm.

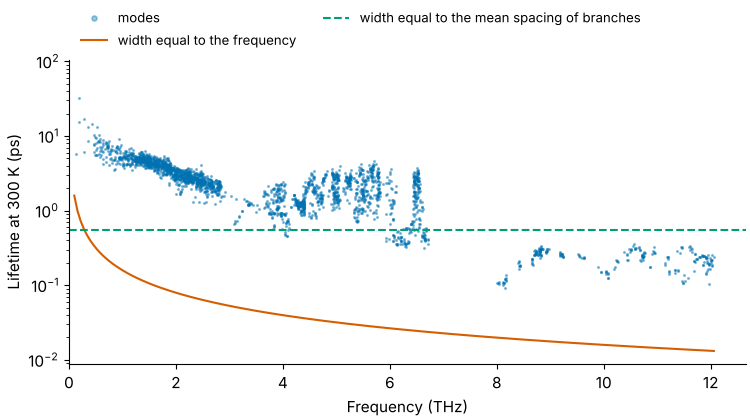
The lifetimes at 300 K of 2,500 modes of S26, picked at random from the mesh's distinct wave vectors. Modes below the dashed line overlap their neighbours, as do some above it where branches crowd. Below the solid line a mode would hardly oscillate, and none of those drawn lies there.

#### The conductivity

Conductivities are in W/(m K). x, y and z are the Cartesian axes in which the conventional cell's unit vectors are a = (1.000, −0.013, 0.010), b = (−0.272, 0.962, −0.001), c = (−0.031, −0.083, 0.996).

| T (K) | xx | yy | zz | yz | xz | xy | Mean as particles | Mean between branches | Mean in total | Width ÷ frequency, capped at 100%, mean by heat capacity |
| --- | --- | --- | --- | --- | --- | --- | --- | --- | --- | --- |
| 50 | 6.714 | 3.479 | 1.702 | 0.191 | −0.012 | 0.636 | 3.946 | 0.019 | 3.965 | 0.4% |
| 100 | 3.384 | 1.720 | 0.850 | 0.088 | −0.007 | 0.286 | 1.933 | 0.052 | 1.985 | 0.8% |
| 150 | 2.318 | 1.177 | 0.593 | 0.059 | −0.006 | 0.187 | 1.285 | 0.078 | 1.363 | 1.4% |
| 200 | 1.794 | 0.916 | 0.473 | 0.045 | −0.006 | 0.140 | 0.964 | 0.097 | 1.061 | 1.9% |
| 300 | 1.273 | 0.667 | 0.360 | 0.033 | −0.006 | 0.096 | 0.643 | 0.123 | 0.767 | 2.9% |
| 400 | 1.014 | 0.549 | 0.308 | 0.027 | −0.006 | 0.074 | 0.483 | 0.141 | 0.624 | 3.9% |
| 500 | 0.859 | 0.481 | 0.280 | 0.024 | −0.006 | 0.061 | 0.387 | 0.153 | 0.540 | 5.0% |
| 600 | 0.756 | 0.439 | 0.262 | 0.022 | −0.006 | 0.052 | 0.323 | 0.163 | 0.485 | 6.0% |
| 750 | 0.652 | 0.398 | 0.246 | 0.020 | −0.007 | 0.044 | 0.258 | 0.174 | 0.432 | 7.5% |
| 900 | 0.583 | 0.373 | 0.237 | 0.019 | −0.007 | 0.038 | 0.215 | 0.182 | 0.398 | 9.0% |

At 300 K the principal values are 0.356, 0.656 and 1.29, and the terms between branches give 16% of the mean. From 300 to 600 K the mean goes as T to the power −0.66, where particles with a classical heat capacity would give −1. The value at 50 K hangs on few modes, and is the least sure.

With the heat capacity C, the mean conductivity gives the diffusivity κ/C, which sets how fast a change of temperature spreads, and the effusivity √(κC), which sets how much heat a surface takes up.

| T (K) | κ (W/(m K)) | C (MJ/(m³ K)) | Diffusivity (mm²/s) | Effusivity (W √s/(m² K)) |
| --- | --- | --- | --- | --- |
| 100 | 1.98 | 1.12 | 1.77 | 1490 |
| 300 | 0.767 | 1.47 | 0.523 | 1060 |
| 600 | 0.485 | 1.52 | 0.320 | 860 |

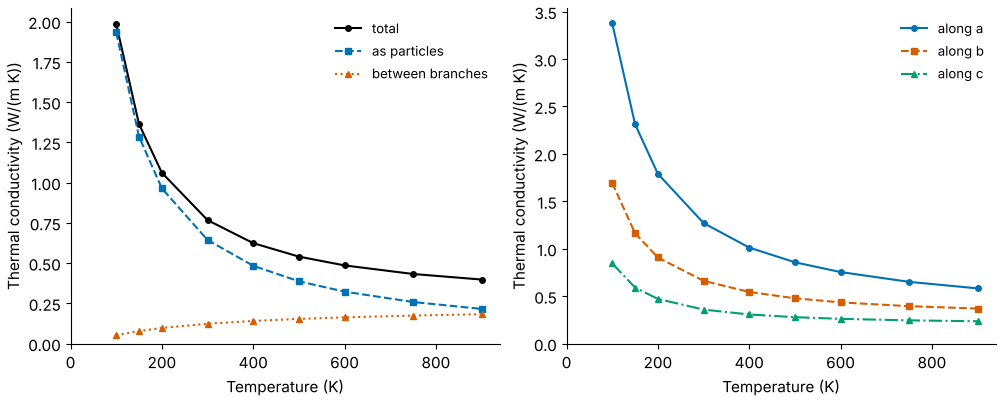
The lattice's thermal conductivity of S26, from the first run (on a mesh, with Lorentzian lines), as the mean over directions with its two parts (left), and in total along the conventional cell's axes (right).

#### Which phonons carry it

| Frequency (THz) | Particle conductivity at 300 K (mW/(m K)) |
| --- | --- |
| 0.00 to 0.60 | 167.8 |
| 0.60 to 1.21 | 211.8 |
| 1.21 to 1.81 | 148.6 |
| 1.81 to 2.41 | 35.2 |
| 2.41 to 3.02 | 15.8 |
| 3.02 to 3.62 | 17.8 |
| 3.62 to 4.22 | 7.5 |
| 4.22 to 4.83 | 8.2 |
| 4.83 to 5.43 | 6.5 |
| 5.43 to 6.03 | 7.1 |
| 6.03 to 6.64 | 5.1 |
| 6.64 to 7.24 | 0.2 |
| 7.24 to 7.84 | 0.0 |
| 7.84 to 8.45 | 1.1 |
| 8.45 to 9.05 | 1.2 |
| 9.05 to 9.65 | 3.3 |
| 9.65 to 10.26 | 1.4 |
| 10.26 to 10.86 | 1.2 |
| 10.86 to 11.46 | 2.2 |
| 11.46 to 12.07 | 1.4 |

| Mean free path up to (nm) | Share of the particle conductivity |
| --- | --- |
| 0.24 | 0.5% |
| 0.48 | 2.9% |
| 0.96 | 7.4% |
| 1.9 | 16.2% |
| 3.9 | 31.8% |
| 7.7 | 57.1% |
| 15 | 78.0% |
| 31 | 87.7% |
| 62 | 97.0% |

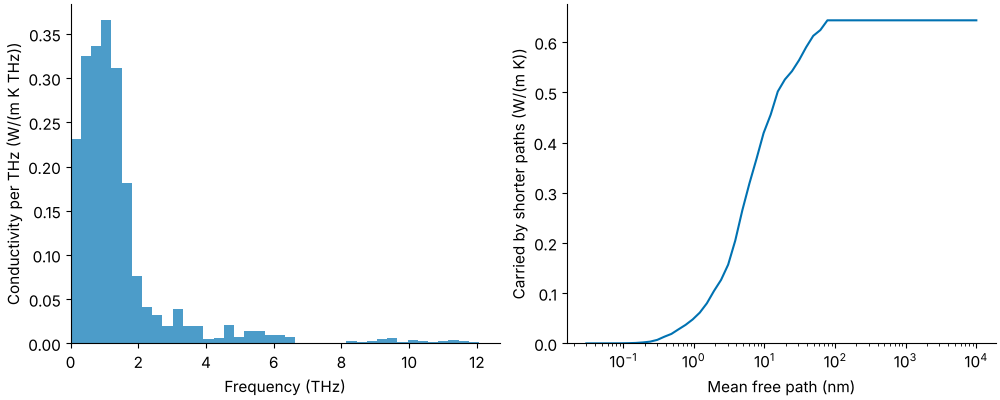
Which phonons of S26 carry the particle part of the conductivity at 300 K, by frequency (left) and accumulated over mean free path (right). Half of it comes from under 1.1 THz, and half from paths shorter than 6.2 nm.

Walls a distance L apart add a rate of about v/L to each mode. This is the mean conductivity with them, taking the terms between branches as unchanged, beside that of an isotopically pure crystal.

| T (K) | Large crystal | L = 10 nm | L = 30 nm | L = 100 nm | L = 1,000 nm | No isotopes |
| --- | --- | --- | --- | --- | --- | --- |
| 100 | 1.98 | 0.717 | 1.12 | 1.53 | 1.91 | 2.02 |
| 300 | 0.767 | 0.500 | 0.619 | 0.704 | 0.759 | 0.771 |
| 600 | 0.485 | 0.392 | 0.440 | 0.468 | 0.483 | 0.487 |

#### Convergence

At 300 K, as means over directions in W/(m K):

| Run | Wave vectors | Range of the constants (Å) | As particles | Between branches | Total |
| --- | --- | --- | --- | --- | --- |
| Main | 560 | 6.59 | 0.643 | 0.123 | 0.767 |
| Coarser mesh | 240 | 6.59 | 0.624 | 0.121 | 0.745 |
| Coarser mesh and shorter range | 240 | 5.43 | 0.911 | 0.109 | 1.019 |

The runs' differences give an error bar on the mean at 300 K. Where the finer mesh gives more, what a mesh misses is taken to go as its spacing.

| Source | Arithmetic | Change (W/(m K)) |
| --- | --- | --- |
| Mesh, carried on to an endless one | (0.767 − 0.745)/(∛(560/240) − 1) | 0.067 |
| Range of the constants | 1.019 − 0.745 | 0.274 |

The root of the sum of their squares is 0.282 W/(m K).

A finite mesh misses the longest sound waves, and relaxation times treat collisions that keep the crystal momentum as if they resisted the flow. Both tend to make the value too low, and leaving out four-phonon scattering and defects makes it too high.

### The polymorph's values

At 300 K the mean is 0.8 ± 0.3 W/(m K). That bar is the mean's alone, and covers the mesh and the range of the third-order constants, but those constants weren't tested against DFT for S26. It doesn't cover the harmonic supercell's size, four-phonon scattering, the shift of frequencies with temperature or defects, which may matter more.

At 300 K S26 conducts 1.27, 0.661 and 0.358 W/(m K) along its conventional axes a, b and c. Half of its particle part comes from mean free paths under 6.2 nm, and grains of 30 nm would bring the mean down to 0.619 W/(m K).

In S26 a shorter range for the third-order constants changes the value by 37%, so it isn't converged in that range. For these phonons DFT's structure of S26 was relaxed afresh in the learned potential, which changed it by −1.8% in volume and up to 0.46 Å in an atom's place. The phonons are those of the result, which can differ from the search's structure too. With the force constants interpolated between the supercell's own wave vectors, S26 has imaginary modes down to 0.43i THz, which are left out of any sum that meets them. At q = (0, 0, 1/2) in the conventional cell's reciprocal axes, interpolation gives 0.43i THz, and a supercell that holds that wave vector gives 0.34 THz. So that mode is an artefact of the interpolation. False softness tends to overstate the atoms' thermal motion, and makes other values that hang on the lowest modes less sure. The potential has no spins, so magnetic order, its heat capacity and its coupling to the lattice are left out. In S26 40% of the rms force at 600 K isn't harmonic, so its values at that temperature and above are rough. No separate long-range electric term is added to the phonons, so the splitting of longitudinal from transverse optical modes is missing at Γ and rough near it. The values are for a perfect crystal, and assume that the phase survives at each temperature.



## Inelastic neutron scattering of polymorph S26

The phonons here are calculated in the learned interatomic potential that was used for the structure search.

A neutron that creates a phonon loses that phonon's energy, so the scattering at each momentum transfer Q maps the spectrum. For one mode of angular frequency ω and eigenvector e, the strength is |Σ b·exp(−Q·U·Q/2)·(Q·e)/√m|²·(n + 1)·ħ/(2ω). Σ runs over the primitive cell's N atoms, b is the natural element's coherent scattering length in pymatgen's table, U the atom's mean square displacement, m its mass and n the mode's occupation. The dynamical matrix is taken at Q with the atoms' positions in its phases, so e already holds the phase factor through which the atoms interfere. S(Q, E) is the sum of the strengths in an energy bin, averaged over the directions of Q, and divided by N and by the bin's width. Modes under 0.1 THz are left out.

### Polymorph S26

The phonons are the learned potential's, from a supercell of 210 atoms. In each of 40 shells of Q, 0.25 1/Å thick, 100 vectors were drawn at random. The table gives S(Q, E) in thousandths of fm² per meV and atom, averaged over ranges of Q in 1/Å. Empty rows are skipped. Below the optical modes the scattering comes from few of the vectors, and is the least sure. Warming fills the low modes, but its thermal factor also weakens every one-phonon line, so the warm spectrum can lie under the cold one at high energies.

| Energy (meV) | 20 K, Q 0 to 2 | 20 K, Q 2 to 4 | 20 K, Q 4 to 6 | 20 K, Q 6 to 8 | 20 K, Q 8 to 10 | 300 K, Q 2 to 10 |
| --- | --- | --- | --- | --- | --- | --- |
| 0.0 to 1.3 | 0.8 | 30.7 | 26.0 | 102.2 | 196.8 | 425.3 |
| 1.3 to 2.6 | 2.8 | 29.0 | 66.9 | 140.3 | 179.0 | 403.0 |
| 2.6 to 3.9 | 5.2 | 48.6 | 138.4 | 245.1 | 343.4 | 575.5 |
| 3.9 to 5.2 | 5.3 | 58.2 | 156.2 | 264.3 | 417.3 | 532.6 |
| 5.2 to 6.5 | 5.8 | 54.8 | 156.5 | 261.4 | 394.1 | 439.3 |
| 6.5 to 7.8 | 6.0 | 53.7 | 129.0 | 237.7 | 376.9 | 345.4 |
| 7.8 to 9.1 | 6.2 | 45.8 | 123.1 | 217.1 | 316.0 | 266.5 |
| 9.1 to 10.4 | 5.6 | 42.3 | 108.8 | 196.6 | 293.4 | 215.7 |
| 10.4 to 11.7 | 3.7 | 28.9 | 80.4 | 139.3 | 214.9 | 147.5 |
| 11.7 to 13.0 | 0.6 | 3.1 | 8.2 | 15.7 | 21.4 | 15.4 |
| 13.0 to 14.3 | 0.4 | 2.7 | 7.5 | 10.3 | 18.6 | 11.5 |
| 14.3 to 15.6 | 0.9 | 5.4 | 13.0 | 23.9 | 30.9 | 19.6 |
| 15.6 to 16.9 | 2.6 | 14.2 | 44.4 | 73.8 | 106.5 | 57.2 |
| 16.9 to 18.2 | 2.1 | 19.6 | 46.0 | 84.3 | 123.2 | 59.8 |
| 18.2 to 19.5 | 3.1 | 19.3 | 52.9 | 88.9 | 132.2 | 60.8 |
| 19.5 to 20.8 | 3.6 | 24.1 | 59.2 | 115.1 | 156.5 | 69.9 |
| 20.8 to 22.1 | 2.4 | 12.8 | 31.1 | 56.8 | 86.1 | 34.3 |
| 22.1 to 23.4 | 3.4 | 16.7 | 42.8 | 77.6 | 117.6 | 47.2 |
| 23.4 to 24.7 | 2.3 | 11.1 | 30.6 | 53.9 | 83.5 | 32.6 |
| 24.7 to 26.0 | 1.4 | 9.7 | 25.1 | 39.0 | 62.0 | 26.5 |
| 26.0 to 27.3 | 2.7 | 15.5 | 39.9 | 76.2 | 114.7 | 44.1 |
| 27.3 to 28.6 | 0.5 | 3.7 | 9.0 | 14.7 | 23.4 | 9.5 |
| 32.4 to 33.7 | 0.1 | 2.0 | 3.9 | 7.2 | 10.8 | 4.2 |
| 33.7 to 35.0 | 0.1 | 2.2 | 4.9 | 6.5 | 11.7 | 4.4 |
| 35.0 to 36.3 | 0.4 | 5.3 | 14.4 | 23.7 | 30.6 | 12.7 |
| 36.3 to 37.6 | 0.5 | 7.1 | 16.1 | 26.2 | 37.8 | 14.9 |
| 37.6 to 38.9 | 0.1 | 1.4 | 4.8 | 7.7 | 10.7 | 4.1 |
| 38.9 to 40.2 | 0.2 | 1.3 | 3.5 | 6.2 | 8.3 | 3.3 |
| 40.2 to 41.5 | 0.2 | 1.1 | 4.1 | 5.7 | 7.6 | 3.1 |
| 41.5 to 42.8 | 0.2 | 1.7 | 3.8 | 7.0 | 10.7 | 3.8 |
| 42.8 to 44.1 | 0.5 | 3.4 | 5.8 | 14.9 | 18.9 | 6.8 |
| 44.1 to 45.4 | 0.6 | 3.2 | 8.7 | 18.0 | 26.2 | 8.7 |
| 45.4 to 46.7 | 0.5 | 2.9 | 7.1 | 13.5 | 18.1 | 6.5 |
| 46.7 to 48.0 | 1.1 | 4.7 | 10.8 | 21.5 | 31.2 | 10.4 |
| 48.0 to 49.3 | 1.1 | 5.1 | 14.2 | 25.8 | 36.6 | 12.3 |
| 49.3 to 50.6 | 0.7 | 3.9 | 7.6 | 13.7 | 21.2 | 7.1 |

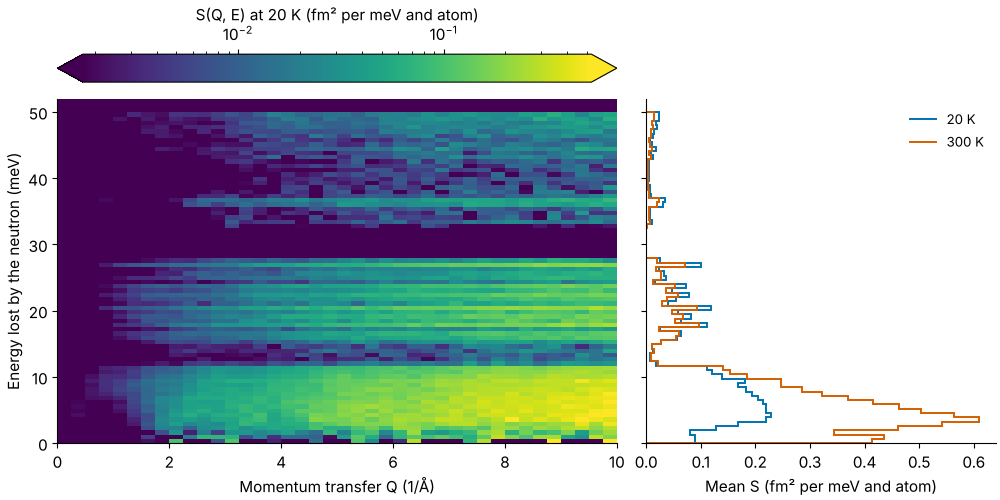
The coherent one-phonon scattering by a powder of S26 at 20 K (left, on a logarithmic scale), and its mean over Q from 2 to 10 1/Å at two temperatures (right). The speckle comes from sampling 100 vectors in each shell of Q.

These are the peaks of the mean spectrum at 20 K. A peak is a bin, 0.65 meV wide, that stands over three combined standard errors above the dip between it and any higher one. The search starts after the first bin that lies wholly above 0.1 THz, and at most the ten highest are listed.

| Energy (meV) | THz | S (fm² per meV and atom) | Standard error of S over ten batches of directions |
| --- | --- | --- | --- |
| 4.2 | 1.02 | 0.2280 | ±0.0109 |
| 16.5 | 4.00 | 0.0634 | ±0.0021 |
| 17.8 | 4.31 | 0.1113 | ±0.0027 |
| 19.1 | 4.63 | 0.0828 | ±0.0021 |
| 20.4 | 4.94 | 0.1190 | ±0.0029 |
| 22.4 | 5.41 | 0.0792 | ±0.0015 |
| 23.7 | 5.73 | 0.0733 | ±0.0019 |
| 25.0 | 6.04 | 0.0354 | ±0.0009 |
| 26.9 | 6.51 | 0.0999 | ±0.0021 |
| 36.7 | 8.87 | 0.0349 | ±0.0015 |

### Limits

As a test, six supercells were drawn from the harmonic phonons' own distribution of displacements, with zero-point motion. This is the rms force that the harmonic constants miss in them, as a share of the whole, at the first of 100, 300 and 600 K where it passes 40%. A large share need not shift an element's mean frequency much.

| T (K) | All atoms of S26 | F | Mn | As | Te |
| --- | --- | --- | --- | --- | --- |
| 600 | 40% | 48% | 48% | 33% | 36% |

The bars cover the sampling alone. Incoherent scattering, absorption, scattering by several phonons and the modes' widths are left out, as is which Q and E an instrument can reach. For these phonons DFT's structure of S26 was relaxed afresh in the learned potential, which changed it by −1.8% in volume and up to 0.46 Å in an atom's place. The phonons are those of the result, which can differ from the search's structure too. With the force constants interpolated between the supercell's own wave vectors, S26 has imaginary modes down to 0.43i THz, which are left out of any sum that meets them. At q = (0, 0, 1/2) in the conventional cell's reciprocal axes, interpolation gives 0.43i THz, and a supercell that holds that wave vector gives 0.34 THz. So that mode is an artefact of the interpolation. False softness tends to overstate the atoms' thermal motion, and makes other values that hang on the lowest modes less sure. In S26 40% of the rms force at 600 K isn't harmonic, so its values at that temperature and above are rough. No separate long-range electric term is added to the phonons, so the splitting of longitudinal from transverse optical modes is missing at Γ and rough near it. The potential has no spins, and magnetic scattering is left out.

## Powder patterns and thermal motion of polymorph S26

DFT here is VASP in r²SCAN+rVV10.

The phonons here are calculated in the learned interatomic potential that was used for the structure search.

A powder pattern is how a laboratory would recognise the phase. The lines' places follow from the cell by Bragg's law, λ = 2d sin θ, and their strengths from the structure factor F = Σ f·exp(−2π² g·U·g)·exp(2πi g·r), summed over the atoms. Here g is the reciprocal vector of length 1/d, r an atom's place, U its tensor of mean square displacements, and f its scattering strength. For X-rays f starts at the atomic number and falls with sin θ/λ, and for neutrons it's a fixed length, which doesn't grow with the atomic number. Both come from standard tables for neutral, natural atoms. The wavelength is set to λ = 1.5406 Å (copper Kα₁) throughout.

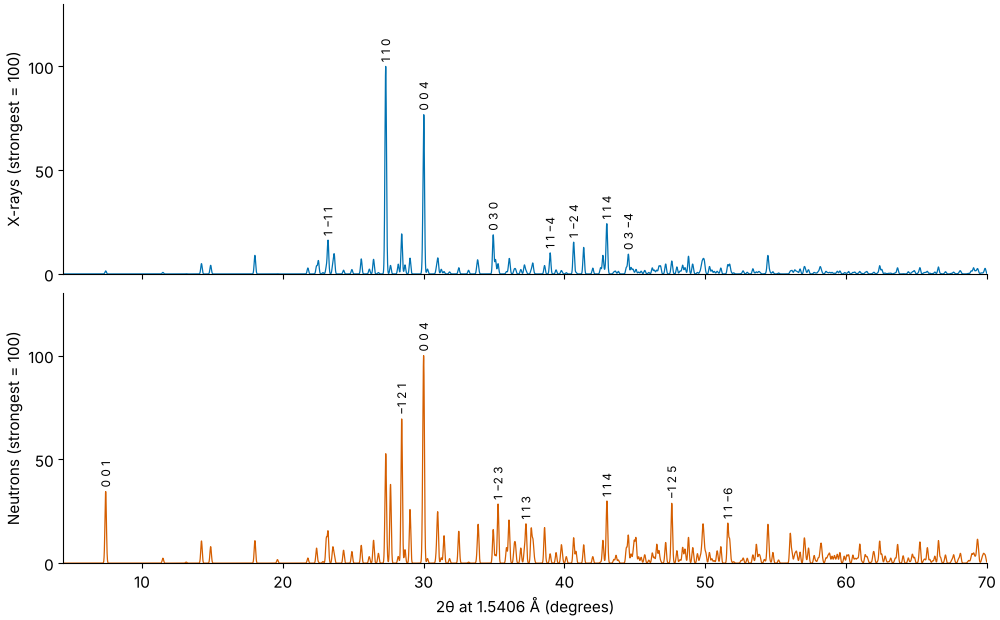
The calculated powder pattern of S26, for X-rays (top) and neutrons (bottom). Lines are given a full width of 0.12°, and some strong peaks are labelled, in the conventional cell of S26, by the reflection that adds the most at their top.

### Polymorph S26

DFT's static cell, in P1, has a = 4.200, b = 7.986 and c = 11.899 Å, with α = 94.1°, β = 92.6° and γ = 105.0°. The thermal strain comes from the learned potential's phonons in twelve strained cells. To first order it is the elastic compliance times Σ E·γ/V, where E is a mode's energy with its zero-point part, γ its Grüneisen tensor and V the volume. At 300 K that gives 0.80%, 0.23% and 0.49% along a, b and c. The cell then has a = 4.234, b = 8.004 and c = 11.958 Å, with α = 94.1°, β = 92.9° and γ = 105.1°, which is 1.4% larger in volume. The fractional coordinates are left as DFT's.

#### Thermal motion

An atom of mass m has U = Σ E·e·e*/(m·ω²), averaged over the mesh's wave vectors and summed over the branches, where E is a mode's energy with its zero-point part and e the atom's part of its eigenvector. These come from the learned potential's harmonic phonons, on a mesh of 18×10×6. A finite mesh misses a little of the longest waves' motion. At 300 K the distinct sites have the following, in Å², with B = 8π²U for the mean.

| Element and Wyckoff letter | x | y | z | Least U | Middle | Greatest | Mean U | B |
| --- | --- | --- | --- | --- | --- | --- | --- | --- |
| F a | 0.7626 | 0.3135 | 0.0811 | 0.0135 | 0.0148 | 0.0280 | 0.0188 | 1.48 |
| F a | 0.1600 | 0.1129 | 0.0882 | 0.0139 | 0.0144 | 0.0272 | 0.0185 | 1.46 |
| Mn a | 0.6177 | 0.0440 | 0.0783 | 0.0122 | 0.0157 | 0.0256 | 0.0178 | 1.41 |
| Mn a | 0.2764 | 0.3740 | 0.0559 | 0.0122 | 0.0164 | 0.0237 | 0.0174 | 1.37 |
| As a | 0.7413 | 0.7296 | 0.3246 | 0.0144 | 0.0166 | 0.0255 | 0.0188 | 1.49 |
| As a | 0.2433 | 0.4280 | 0.5469 | 0.0153 | 0.0174 | 0.0258 | 0.0195 | 1.54 |
| Te a | 0.4867 | 0.0079 | 0.3225 | 0.0136 | 0.0163 | 0.0231 | 0.0177 | 1.40 |
| Te a | 0.9524 | 0.7011 | 0.5865 | 0.0157 | 0.0232 | 0.0253 | 0.0214 | 1.69 |
| Te a | 0.2375 | 0.2991 | 0.8234 | 0.0147 | 0.0220 | 0.0223 | 0.0197 | 1.55 |
| Te a | 0.9615 | 0.7105 | 0.8218 | 0.0186 | 0.0208 | 0.0216 | 0.0203 | 1.60 |
| Te a | 0.5426 | 0.0147 | 0.8351 | 0.0142 | 0.0177 | 0.0224 | 0.0181 | 1.43 |
| Te a | 0.6698 | 0.7094 | 0.1005 | 0.0105 | 0.0155 | 0.0195 | 0.0152 | 1.20 |
| Te a | 0.2151 | 0.4580 | 0.3262 | 0.0145 | 0.0158 | 0.0224 | 0.0175 | 1.39 |
| Te a | 0.6768 | 0.1592 | 0.5392 | 0.0135 | 0.0158 | 0.0323 | 0.0205 | 1.62 |

| T (K) | Mean U of F | Mean U of Mn | Mean U of As | Mean U of Te |
| --- | --- | --- | --- | --- |
| 0 | 0.0046 | 0.0027 | 0.0023 | 0.0020 |
| 100 | 0.0077 | 0.0065 | 0.0068 | 0.0065 |
| 200 | 0.0130 | 0.0119 | 0.0129 | 0.0126 |
| 300 | 0.0187 | 0.0176 | 0.0192 | 0.0188 |
| 400 | 0.0245 | 0.0234 | 0.0254 | 0.0250 |
| 600 | 0.0363 | 0.0349 | 0.0381 | 0.0375 |
| 900 | 0.0541 | 0.0522 | 0.0570 | 0.0561 |

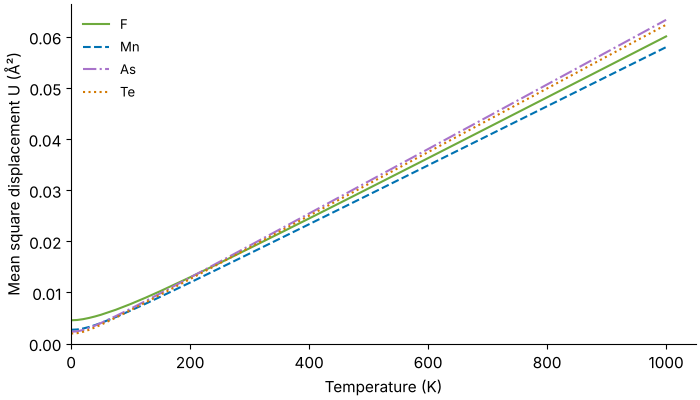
The harmonic mean square displacement along one direction in S26, averaged over directions and over each element's atoms. What remains at 0 K is zero-point motion.

#### The strongest X-ray line, worked through

For 0 0 4, d = 2.9744 Å, so 2θ = 30.02° and sin θ/λ = 0.1681 per Å. Each element's sum is over its atoms in the calculated cell of 14, and holds their phases and thermal factors.

| Element | f (electrons) | Sum, real part | Imaginary part |
| --- | --- | --- | --- |
| F | 7.26 | −0.994 | 1.595 |
| Mn | 20.11 | −0.208 | 1.809 |
| As | 27.52 | 0.080 | 1.816 |
| Te | 43.65 | −2.356 | 6.666 |

Adding f times each sum gives |F| = 404.7 electrons. The line's strength is |F|² times the number of equivalent reflections, 2, times the Lorentz and polarisation factor (1 + cos²2θ)/(sin²θ·cos θ) = 27.0. Neutrons have the same form without the factor 1 + cos²2θ.

#### Lines

From 2θ = 3.1° to 70°, 264 distinct reflections reach 1% of the strongest for X-rays or for neutrons. These are the 150 strongest. Reflections that overlap are listed apart.

| h k l | d (Å) | 2θ (°) | Equivalents | X-ray F (electrons) | X-ray strength (strongest = 100) | Neutron F (fm) | Neutron strength (strongest = 100) |
| --- | --- | --- | --- | --- | --- | --- | --- |
| 0 0 1 | 11.8977 | 7.42 | 2 | 13.9 | 2.1 | 9.4 | 43.8 |
| 0 1 1 | 6.2202 | 14.23 | 2 | 49.4 | 7.0 | 10.0 | 13.6 |
| 0 0 2 | 5.9488 | 14.88 | 2 | 47.3 | 5.9 | 9.0 | 10.1 |
| 0 1 −2 | 4.9181 | 18.02 | 2 | 84.4 | 12.7 | 12.7 | 13.8 |
| 0 0 3 | 3.9659 | 22.40 | 2 | 68.0 | 5.2 | 12.8 | 9.2 |
| 1 0 −1 | 3.9432 | 22.53 | 2 | 89.4 | 9.0 | 3.0 | 0.5 |
| 0 2 0 | 3.8481 | 23.09 | 2 | 65.1 | 4.5 | 16.6 | 14.5 |
| 1 −1 1 | 3.8284 | 23.22 | 2 | 147.2 | 22.8 | 19.0 | 18.8 |
| 1 0 1 | 3.7744 | 23.55 | 2 | 79.1 | 6.4 | 13.5 | 9.3 |
| 0 2 −1 | 3.7583 | 23.65 | 2 | 112.9 | 12.9 | 9.8 | 4.8 |
| 0 1 −3 | 3.6572 | 24.32 | 2 | 51.6 | 2.5 | 12.9 | 7.9 |
| 0 2 1 | 3.5716 | 24.91 | 2 | 57.4 | 3.0 | 12.4 | 7.1 |
| 1 0 −2 | 3.4802 | 25.58 | 2 | 109.2 | 10.2 | 15.8 | 10.9 |
| 0 2 −2 | 3.3673 | 26.45 | 2 | 111.6 | 10.0 | 18.5 | 14.0 |
| 1 −1 2 | 3.3248 | 26.79 | 2 | 34.7 | 0.9 | 12.3 | 6.0 |
| 1 −2 0 | 3.2647 | 27.29 | 2 | 306.6 | 70.3 | 30.1 | 34.8 |
| 1 1 0 | 3.2613 | 27.32 | 2 | 315.2 | 74.1 | 28.5 | 31.1 |
| 1 0 2 | 3.2560 | 27.37 | 2 | 85.7 | 5.5 | 13.8 | 7.3 |
| 1 1 −1 | 3.2234 | 27.65 | 2 | 89.4 | 5.8 | 35.9 | 48.2 |
| 1 −2 1 | 3.1618 | 28.20 | 2 | 97.9 | 6.7 | 10.6 | 4.1 |
| −1 2 1 | 3.1351 | 28.45 | 2 | 199.7 | 27.3 | 49.9 | 88.2 |
| 0 2 2 | 3.1101 | 28.68 | 2 | 95.7 | 6.2 | 15.4 | 8.2 |
| 1 1 1 | 3.0726 | 29.04 | 2 | 128.2 | 10.8 | 31.0 | 32.8 |
| 1 1 −2 | 2.9801 | 29.96 | 2 | 160.3 | 15.8 | 37.5 | 45.2 |
| 0 0 4 | 2.9744 | 30.02 | 2 | 404.7 | 100.0 | 55.9 | 100.0 |
| 1 0 −3 | 2.9495 | 30.28 | 2 | 74.3 | 3.3 | 9.5 | 2.8 |
| 0 2 −3 | 2.8902 | 30.92 | 2 | 80.0 | 3.7 | 13.8 | 5.8 |
| 1 −2 2 | 2.8823 | 31.00 | 2 | 89.9 | 4.6 | 29.7 | 26.6 |
| −1 1 3 | 2.8798 | 31.03 | 2 | 104.1 | 6.2 | 11.5 | 4.0 |
| −1 2 2 | 2.8422 | 31.45 | 2 | 54.4 | 1.6 | 23.9 | 16.8 |
| 1 1 2 | 2.7529 | 32.50 | 2 | 90.4 | 4.2 | 26.5 | 19.4 |
| 0 2 3 | 2.6490 | 33.81 | 2 | 121.0 | 6.9 | 12.9 | 4.3 |
| 1 1 −3 | 2.6437 | 33.88 | 2 | 105.0 | 5.2 | 29.3 | 22.0 |
| 0 3 0 | 2.5654 | 34.95 | 2 | 246.1 | 26.6 | 29.2 | 20.5 |
| 0 3 −1 | 2.5539 | 35.11 | 2 | 149.3 | 9.7 | 14.2 | 4.8 |
| 1 −2 3 | 2.5414 | 35.29 | 2 | 127.6 | 7.0 | 39.0 | 36.2 |
| −1 2 3 | 2.5002 | 35.89 | 2 | 61.9 | 1.6 | 20.2 | 9.4 |
| 1 −3 0 | 2.4900 | 36.04 | 2 | 75.2 | 2.3 | 20.8 | 9.9 |
| 1 2 0 | 2.4875 | 36.08 | 2 | 90.2 | 3.3 | 27.6 | 17.3 |
| 1 2 −1 | 2.4850 | 36.12 | 2 | 116.8 | 5.6 | 4.6 | 0.5 |
| 0 3 1 | 2.4640 | 36.43 | 2 | 81.0 | 2.6 | 20.0 | 8.9 |
| 0 2 −4 | 2.4591 | 36.51 | 2 | 46.4 | 0.9 | 15.1 | 5.1 |
| 1 −3 1 | 2.4574 | 36.54 | 2 | 75.0 | 2.2 | 15.7 | 5.5 |
| 0 3 −2 | 2.4339 | 36.90 | 2 | 71.3 | 2.0 | 18.9 | 7.8 |
| −1 3 1 | 2.4175 | 37.16 | 2 | 124.9 | 6.0 | 18.7 | 7.6 |
| 1 1 3 | 2.4104 | 37.27 | 2 | 73.4 | 2.1 | 33.0 | 23.4 |
| 1 2 1 | 2.3876 | 37.64 | 2 | 81.8 | 2.5 | 31.2 | 20.5 |
| 1 2 −2 | 2.3810 | 37.75 | 2 | 129.6 | 6.2 | 18.2 | 7.0 |
| 0 0 5 | 2.3795 | 37.78 | 2 | 53.7 | 1.1 | 17.9 | 6.7 |
| 1 −3 2 | 2.3310 | 38.59 | 2 | 119.3 | 5.0 | 30.7 | 19.0 |
| 1 1 −4 | 2.3082 | 38.99 | 2 | 203.9 | 14.4 | 17.0 | 5.7 |
| 0 3 2 | 2.2846 | 39.41 | 2 | 90.2 | 2.7 | 18.3 | 6.5 |
| −1 3 2 | 2.2642 | 39.78 | 2 | 80.2 | 2.1 | 22.8 | 9.9 |
| 0 2 4 | 2.2602 | 39.85 | 2 | 40.4 | 0.5 | 13.5 | 3.4 |
| 0 3 −3 | 2.2449 | 40.14 | 2 | 51.3 | 0.9 | 14.6 | 4.0 |
| 1 −2 4 | 2.2172 | 40.66 | 2 | 240.7 | 18.2 | 26.6 | 12.9 |
| 1 2 −3 | 2.2087 | 40.82 | 2 | 59.0 | 1.1 | 19.8 | 7.2 |
| −1 2 4 | 2.1807 | 41.37 | 2 | 244.5 | 18.1 | 25.1 | 11.2 |
| 1 −3 3 | 2.1487 | 42.02 | 2 | 116.4 | 4.0 | 15.2 | 4.0 |
| 1 0 −5 | 2.1219 | 42.57 | 2 | 122.1 | 4.2 | 6.3 | 0.7 |
| 2 −1 0 | 2.1141 | 42.74 | 2 | 211.7 | 12.6 | 28.8 | 13.9 |
| 1 1 4 | 2.1016 | 43.00 | 2 | 312.6 | 27.1 | 36.2 | 21.8 |
| −2 1 1 | 2.0997 | 43.04 | 2 | 181.9 | 9.2 | 34.2 | 19.4 |
| −1 3 3 | 2.0711 | 43.67 | 2 | 32.1 | 0.3 | 17.0 | 4.7 |
| 2 −2 0 | 2.0391 | 44.39 | 2 | 96.8 | 2.4 | 17.1 | 4.6 |
| 2 0 0 | 2.0380 | 44.41 | 2 | 87.4 | 2.0 | 17.3 | 4.7 |
| 2 0 −1 | 2.0331 | 44.53 | 2 | 95.9 | 2.4 | 17.5 | 4.8 |
| 1 −1 5 | 2.0330 | 44.53 | 2 | 108.5 | 3.0 | 18.8 | 5.5 |
| 0 3 −4 | 2.0320 | 44.55 | 2 | 180.3 | 8.3 | 21.3 | 7.1 |
| −2 1 2 | 2.0243 | 44.73 | 2 | 130.5 | 4.3 | 18.9 | 5.5 |
| −2 2 1 | 2.0184 | 44.87 | 2 | 80.2 | 1.6 | 14.9 | 3.4 |
| 1 1 −5 | 2.0144 | 44.96 | 2 | 45.2 | 0.5 | 28.4 | 12.4 |
| 1 2 −4 | 2.0093 | 45.08 | 2 | 111.0 | 3.1 | 31.2 | 14.9 |
| 2 −2 1 | 2.0014 | 45.27 | 2 | 73.5 | 1.3 | 16.0 | 3.9 |
| 1 0 5 | 1.9940 | 45.45 | 2 | 88.0 | 1.9 | 15.4 | 3.6 |
| 0 0 6 | 1.9829 | 45.72 | 2 | 92.7 | 2.1 | 17.0 | 4.3 |
| 0 1 −6 | 1.9619 | 46.24 | 2 | 110.5 | 2.9 | 15.9 | 3.7 |
| 1 3 −1 | 1.9559 | 46.39 | 2 | 104.1 | 2.5 | 15.5 | 3.5 |
| 1 −3 4 | 1.9488 | 46.56 | 2 | 92.0 | 2.0 | 26.2 | 9.9 |
| 1 −4 1 | 1.9428 | 46.72 | 2 | 147.2 | 5.0 | 22.3 | 7.1 |
| 1 −2 5 | 1.9384 | 46.83 | 2 | 148.9 | 5.1 | 9.3 | 1.2 |
| 0 4 0 | 1.9241 | 47.20 | 2 | 162.1 | 5.9 | 27.5 | 10.7 |
| −1 2 5 | 1.9079 | 47.62 | 2 | 184.5 | 7.5 | 49.0 | 33.4 |
| −2 1 3 | 1.9056 | 47.68 | 2 | 75.4 | 1.2 | 15.8 | 3.5 |
| 1 3 1 | 1.8943 | 47.99 | 2 | 148.3 | 4.8 | 23.5 | 7.6 |
| 0 4 −2 | 1.8791 | 48.40 | 2 | 159.5 | 5.4 | 26.4 | 9.4 |
| 0 4 1 | 1.8739 | 48.54 | 2 | 112.2 | 2.7 | 20.9 | 5.9 |
| −1 3 4 | 1.8720 | 48.60 | 2 | 101.8 | 2.2 | 16.6 | 3.7 |
| 0 3 4 | 1.8642 | 48.81 | 2 | 240.3 | 12.0 | 34.3 | 15.7 |
| 2 −3 0 | 1.8537 | 49.11 | 2 | 115.0 | 2.7 | 19.5 | 5.0 |
| 1 1 5 | 1.8417 | 49.45 | 2 | 71.3 | 1.0 | 21.1 | 5.8 |
| 2 −3 1 | 1.8311 | 49.76 | 2 | 162.5 | 5.3 | 19.1 | 4.7 |
| 0 2 −6 | 1.8286 | 49.83 | 2 | 81.8 | 1.3 | 17.1 | 3.8 |
| 2 −1 3 | 1.8280 | 49.85 | 2 | 168.8 | 5.7 | 36.2 | 16.9 |
| 0 3 −5 | 1.8255 | 49.92 | 2 | 145.2 | 4.2 | 19.6 | 5.0 |
| 1 3 −3 | 1.8238 | 49.97 | 2 | 135.4 | 3.6 | 16.6 | 3.5 |
| 1 2 4 | 1.8209 | 50.05 | 2 | 29.3 | 0.2 | 20.3 | 5.3 |
| 2 1 −2 | 1.8130 | 50.29 | 2 | 71.1 | 1.0 | 16.2 | 3.3 |
| 1 2 −5 | 1.8121 | 50.31 | 2 | 146.8 | 4.2 | 16.3 | 3.4 |
| 2 −2 3 | 1.7951 | 50.82 | 2 | 71.1 | 1.0 | 17.3 | 3.7 |
| 0 4 −3 | 1.7934 | 50.87 | 2 | 75.4 | 1.1 | 19.7 | 4.8 |
| 0 4 2 | 1.7858 | 51.11 | 2 | 146.5 | 4.0 | 28.6 | 10.1 |
| 1 1 −6 | 1.7697 | 51.60 | 2 | 175.7 | 5.7 | 43.8 | 23.3 |
| 1 −1 6 | 1.7658 | 51.73 | 2 | 74.1 | 1.0 | 21.4 | 5.6 |
| −2 1 4 | 1.7655 | 51.74 | 2 | 171.1 | 5.3 | 26.4 | 8.4 |
| −1 4 3 | 1.7148 | 53.38 | 2 | 143.4 | 3.5 | 20.8 | 5.0 |
| 1 −2 6 | 1.7075 | 53.63 | 2 | 90.9 | 1.4 | 31.7 | 11.5 |
| 0 0 7 | 1.6997 | 53.90 | 2 | 68.6 | 0.8 | 17.5 | 3.5 |
| 2 −1 4 | 1.6838 | 54.45 | 2 | 189.1 | 5.8 | 25.7 | 7.3 |
| 0 4 −4 | 1.6837 | 54.45 | 2 | 176.6 | 5.1 | 29.6 | 9.8 |
| −1 2 6 | 1.6824 | 54.50 | 2 | 67.1 | 0.7 | 22.2 | 5.5 |
| 0 3 5 | 1.6736 | 54.81 | 2 | 86.6 | 1.2 | 23.8 | 6.3 |
| 1 2 5 | 1.6397 | 56.04 | 2 | 89.2 | 1.2 | 35.2 | 13.2 |
| 0 3 −6 | 1.6394 | 56.05 | 2 | 70.4 | 0.8 | 21.2 | 4.8 |
| 2 1 −4 | 1.6364 | 56.16 | 2 | 119.2 | 2.2 | 19.7 | 4.1 |
| 1 1 6 | 1.6278 | 56.49 | 2 | 40.1 | 0.2 | 19.0 | 3.8 |
| −2 1 5 | 1.6213 | 56.73 | 2 | 126.8 | 2.4 | 23.7 | 5.9 |
| −2 4 1 | 1.6136 | 57.03 | 2 | 163.7 | 3.9 | 35.0 | 12.7 |
| 2 2 −2 | 1.6117 | 57.10 | 2 | 130.5 | 2.5 | 24.6 | 6.3 |
| 2 0 −5 | 1.6055 | 57.34 | 2 | 130.9 | 2.5 | 28.8 | 8.5 |
| 2 2 1 | 1.5955 | 57.74 | 2 | 84.5 | 1.0 | 21.2 | 4.6 |
| 1 −3 6 | 1.5830 | 58.24 | 2 | 121.9 | 2.1 | 31.9 | 10.2 |
| 0 4 −5 | 1.5641 | 59.01 | 2 | 88.5 | 1.1 | 20.6 | 4.2 |
| 0 4 4 | 1.5550 | 59.39 | 2 | 108.6 | 1.6 | 19.5 | 3.7 |
| 1 −4 5 | 1.5507 | 59.57 | 2 | 105.6 | 1.5 | 21.5 | 4.5 |
| 0 5 −1 | 1.5437 | 59.87 | 2 | 34.4 | 0.2 | 20.2 | 3.9 |
| 0 5 0 | 1.5392 | 60.06 | 2 | 55.6 | 0.4 | 22.4 | 4.8 |
| 2 2 2 | 1.5363 | 60.19 | 2 | 113.0 | 1.7 | 22.7 | 4.9 |
| 2 −2 5 | 1.5294 | 60.49 | 2 | 86.8 | 1.0 | 22.6 | 4.8 |
| 2 −4 3 | 1.5184 | 60.97 | 2 | 104.9 | 1.4 | 26.2 | 6.4 |
| 1 −2 7 | 1.5180 | 60.99 | 2 | 51.3 | 0.3 | 24.0 | 5.4 |
| −1 2 7 | 1.4974 | 61.92 | 2 | 54.9 | 0.4 | 19.6 | 3.5 |
| 2 0 5 | 1.4961 | 61.98 | 2 | 83.8 | 0.9 | 21.4 | 4.2 |
| 0 0 8 | 1.4872 | 62.39 | 2 | 215.2 | 5.5 | 38.4 | 13.4 |
| −2 1 6 | 1.4839 | 62.55 | 2 | 139.9 | 2.3 | 21.2 | 4.1 |
| 0 5 −3 | 1.4790 | 62.78 | 2 | 64.3 | 0.5 | 21.1 | 4.0 |
| 2 −3 5 | 1.4609 | 63.64 | 2 | 149.5 | 2.6 | 21.0 | 3.9 |
| 1 1 7 | 1.4524 | 64.06 | 2 | 37.5 | 0.2 | 22.7 | 4.5 |
| 1 3 5 | 1.4392 | 64.72 | 2 | 108.1 | 1.3 | 23.6 | 4.8 |
| 2 3 −1 | 1.4288 | 65.25 | 2 | 194.0 | 4.1 | 38.1 | 12.3 |
| 2 −5 1 | 1.4188 | 65.77 | 2 | 114.8 | 1.4 | 25.2 | 5.3 |
| 0 5 −4 | 1.4183 | 65.79 | 2 | 60.0 | 0.4 | 22.8 | 4.4 |
| 3 −2 0 | 1.4037 | 66.57 | 2 | 116.8 | 1.4 | 25.2 | 5.2 |
| 3 −1 0 | 1.4034 | 66.58 | 2 | 107.9 | 1.2 | 25.9 | 5.5 |
| −3 2 1 | 1.4009 | 66.72 | 2 | 49.2 | 0.3 | 20.1 | 3.3 |
| −3 1 2 | 1.3839 | 67.64 | 2 | 90.7 | 0.8 | 22.9 | 4.2 |
| −2 5 2 | 1.3751 | 68.13 | 2 | 130.3 | 1.7 | 25.8 | 5.3 |
| 3 0 −1 | 1.3609 | 68.95 | 2 | 74.7 | 0.5 | 23.4 | 4.3 |
| −3 3 1 | 1.3545 | 69.32 | 2 | 150.9 | 2.2 | 34.6 | 9.3 |
| 2 −5 3 | 1.3532 | 69.39 | 2 | 88.9 | 0.8 | 21.2 | 3.5 |

### Limits

As a test, six supercells were drawn from the harmonic phonons' own distribution of displacements, with zero-point motion. This is the rms force that the harmonic constants miss in them, as a share of the whole, at the first of 100, 300 and 600 K where it passes 40%. A large share need not shift an element's mean frequency much.

| T (K) | All atoms of S26 | F | Mn | As | Te |
| --- | --- | --- | --- | --- | --- |
| 600 | 40% | 48% | 48% | 33% | 36% |

Texture, absorption, anomalous scattering and diffuse scattering are left out. The peaks' angles have no error bar, since the learned potential's relaxed structure is too far from DFT's for their lines to be compared. The neutron pattern is the nuclei's alone, with no magnetic lines. For these phonons DFT's structure of S26 was relaxed afresh in the learned potential, which changed it by −1.8% in volume and up to 0.46 Å in an atom's place. Only the thermal motion and expansion come from the result, which can differ from the search's structure too. With the force constants interpolated between the supercell's own wave vectors, S26 has imaginary modes down to 0.43i THz, which are left out of any sum that meets them. At q = (0, 0, 1/2) in the conventional cell's reciprocal axes, interpolation gives 0.43i THz, and a supercell that holds that wave vector gives 0.34 THz. So that mode is an artefact of the interpolation. False softness tends to overstate the atoms' thermal motion, and makes other values that hang on the lowest modes less sure. In S26 40% of the rms force at 600 K isn't harmonic, so its values at that temperature and above are rough. No separate long-range electric term is added to the phonons, so the splitting of longitudinal from transverse optical modes is missing at Γ and rough near it. Fluorescence from Mn would raise the background at this wavelength (copper Kα₁).

## Local structure and the atoms' vibrations of polymorph S26

The phonons here are calculated in the learned interatomic potential that was used for the structure search.

Total scattering and X-ray absorption fine structure see distances between atoms, blurred by vibration. Neighbours tend to move together, so the blur is less than their separate motions would give. For two atoms joined by the unit vector d, the mean square relative displacement is σ² = d·U₁·d + d·U₂·d − 2⟨(d·u₁)(d·u₂)⟩, where U is an atom's own mean square displacement and the last term is summed over all the phonons with their phases.

### Polymorph S26

The phonons are the learned potential's, from a supercell of 210 atoms and a mesh of 18×10×6 wave vectors. Distances are those of its static structure, with no thermal expansion.

#### Near contacts

Each row is a set of contacts that symmetry makes equal, in the first shell of its two elements. Two elements are listed if their shortest distance is within 1.25 times the larger of their nearest-neighbour distances. A shell ends at the widest gap in their distances that begins within 1.35 times the shortest. σ² is in Å². The last column is the share of the two atoms' separate motion at 300 K that their moving together removes.

| Pair | Length (Å) | In the primitive cell | σ² at 20 K | σ² at 100 K | σ² at 200 K | σ² at 300 K | σ² at 450 K | σ² at 600 K | Correlation |
| --- | --- | --- | --- | --- | --- | --- | --- | --- | --- |
| F–F | 2.588 | 1 | 0.0051 | 0.0055 | 0.0069 | 0.0088 | 0.0121 | 0.0156 | 70% |
| F–F | 2.639 | 1 | 0.0054 | 0.0059 | 0.0076 | 0.0099 | 0.0137 | 0.0177 | 67% |
| Mn–F | 2.077 | 1 | 0.0036 | 0.0037 | 0.0046 | 0.0058 | 0.0080 | 0.0103 | 80% |
| Mn–F | 2.080 | 1 | 0.0036 | 0.0038 | 0.0047 | 0.0060 | 0.0082 | 0.0106 | 79% |
| Mn–F | 2.123 | 1 | 0.0042 | 0.0045 | 0.0058 | 0.0077 | 0.0107 | 0.0140 | 76% |
| Mn–F | 2.131 | 1 | 0.0041 | 0.0045 | 0.0058 | 0.0077 | 0.0108 | 0.0140 | 74% |
| Mn–F | 2.204 | 1 | 0.0049 | 0.0058 | 0.0085 | 0.0116 | 0.0167 | 0.0219 | 61% |
| Mn–F | 2.233 | 1 | 0.0053 | 0.0066 | 0.0098 | 0.0137 | 0.0197 | 0.0259 | 56% |
| Te–F | 3.167 | 1 | 0.0060 | 0.0086 | 0.0142 | 0.0203 | 0.0298 | 0.0394 | 44% |
| Te–F | 3.270 | 1 | 0.0045 | 0.0063 | 0.0098 | 0.0138 | 0.0201 | 0.0265 | 45% |
| Te–F | 3.295 | 1 | 0.0071 | 0.0110 | 0.0188 | 0.0273 | 0.0402 | 0.0533 | 30% |
| Te–F | 3.305 | 1 | 0.0046 | 0.0065 | 0.0103 | 0.0145 | 0.0212 | 0.0279 | 45% |
| Mn–Te | 2.759 | 1 | 0.0023 | 0.0028 | 0.0043 | 0.0060 | 0.0088 | 0.0116 | 76% |
| Mn–Te | 2.771 | 1 | 0.0026 | 0.0032 | 0.0050 | 0.0071 | 0.0103 | 0.0136 | 83% |
| Mn–Te | 2.772 | 1 | 0.0023 | 0.0029 | 0.0044 | 0.0062 | 0.0091 | 0.0120 | 75% |
| Mn–Te | 2.888 | 1 | 0.0032 | 0.0045 | 0.0076 | 0.0110 | 0.0161 | 0.0214 | 72% |
| Mn–Te | 3.175 | 1 | 0.0047 | 0.0095 | 0.0176 | 0.0260 | 0.0387 | 0.0514 | 35% |
| Te–As | 2.616 | 1 | 0.0017 | 0.0019 | 0.0027 | 0.0037 | 0.0053 | 0.0070 | 89% |
| Te–As | 2.623 | 1 | 0.0017 | 0.0020 | 0.0028 | 0.0039 | 0.0056 | 0.0074 | 87% |
| Te–As | 2.648 | 1 | 0.0019 | 0.0022 | 0.0033 | 0.0046 | 0.0067 | 0.0088 | 86% |
| Te–As | 2.671 | 1 | 0.0020 | 0.0024 | 0.0036 | 0.0050 | 0.0073 | 0.0096 | 89% |
| Te–As | 2.706 | 1 | 0.0022 | 0.0029 | 0.0046 | 0.0065 | 0.0095 | 0.0126 | 86% |
| Te–As | 2.713 | 1 | 0.0022 | 0.0028 | 0.0044 | 0.0062 | 0.0091 | 0.0120 | 82% |
| Te–Te | 2.734 | 1 | 0.0014 | 0.0017 | 0.0025 | 0.0035 | 0.0051 | 0.0068 | 87% |
| Te–Te | 2.764 | 1 | 0.0016 | 0.0019 | 0.0030 | 0.0042 | 0.0061 | 0.0080 | 90% |
| Te–Te | 2.835 | 1 | 0.0018 | 0.0024 | 0.0040 | 0.0058 | 0.0085 | 0.0112 | 84% |
| Te–Te | 2.874 | 1 | 0.0021 | 0.0029 | 0.0049 | 0.0071 | 0.0105 | 0.0139 | 83% |

Where a shell is narrow, a measurement sees its thermal σ² and the static variance of its lengths added together. By kind, and split at any gap of over 0.2 Å, these are:

| Pair | Contacts in the primitive cell | Mean length (Å) | Static variance (Å²) | Thermal σ² at 20 K (Å²) | At 300 K | Range of lengths (Å) | Range of σ² at 300 K |
| --- | --- | --- | --- | --- | --- | --- | --- |
| F–F | 2 | 2.614 | 0.0007 | 0.0053 | 0.0093 | 2.588 to 2.639 | 0.0088 to 0.0099 |
| Mn–F | 6 | 2.141 | 0.0034 | 0.0043 | 0.0087 | 2.077 to 2.233 | 0.0058 to 0.0137 |
| Te–F | 4 | 3.259 | 0.0030 | 0.0056 | 0.0190 | 3.167 to 3.305 | 0.0138 to 0.0273 |
| Mn–Te from 2.76 Å | 4 | 2.797 | 0.0028 | 0.0026 | 0.0076 | 2.759 to 2.888 | 0.0060 to 0.0110 |
| Mn–Te from 3.17 Å | 1 | 3.175 | 0.0000 | 0.0047 | 0.0260 | 3.175 to 3.175 | 0.0260 to 0.0260 |
| Te–As | 6 | 2.663 | 0.0014 | 0.0020 | 0.0050 | 2.616 to 2.713 | 0.0037 to 0.0065 |
| Te–Te | 4 | 2.802 | 0.0031 | 0.0017 | 0.0051 | 2.734 to 2.874 | 0.0035 to 0.0071 |

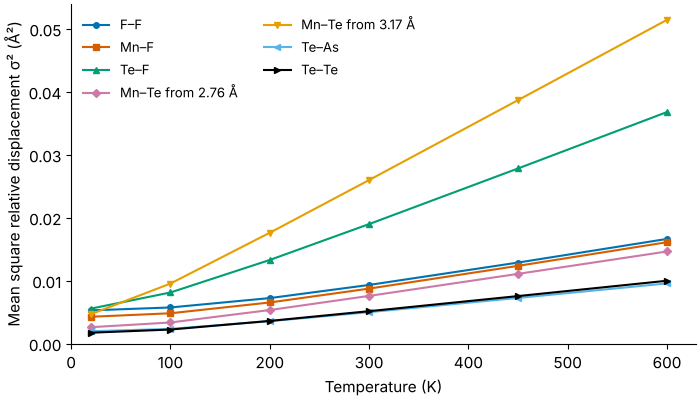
The mean σ² of each kind of near contact in S26. A stiff bond has a small value that rises slowly.

#### Pair distribution

Every pair within 13.5 Å adds a Gaussian of variance σ² at its distance. With ρᵢⱼ(r) the pairs of two elements per Å and per atom, each counted from both of its atoms, ρ the atoms per Å³ and w an element's weight, G(r) = Σ wᵢ·wⱼ·ρᵢⱼ(r)/(⟨w⟩²·r) − 4πr·ρ. Here ρ = 1/26.919. For X-rays w is taken as the atomic number, and for neutrons it is the natural element's scattering length in pymatgen's table. That length is negative for Mn, whose pairs with the other elements give negative peaks. At 300 K, in 1/Å²:

| r (Å) | X-rays | neutrons |
| --- | --- | --- |
| 1.20 | −0.56 | −0.56 |
| 1.30 | −0.61 | −0.61 |
| 1.40 | −0.65 | −0.65 |
| 1.50 | −0.70 | −0.70 |
| 1.60 | −0.75 | −0.75 |
| 1.70 | −0.79 | −0.79 |
| 1.80 | −0.84 | −0.84 |
| 1.90 | −0.87 | −0.98 |
| 2.00 | −0.83 | −1.70 |
| 2.10 | −0.75 | −2.57 |
| 2.20 | −0.87 | −2.12 |
| 2.30 | −1.01 | −1.51 |
| 2.40 | −1.10 | −1.17 |
| 2.50 | −0.95 | −0.47 |
| 2.60 | 0.45 | 1.91 |
| 2.70 | 1.76 | 1.98 |
| 2.80 | 1.31 | 0.01 |
| 2.90 | −0.16 | −0.88 |
| 3.00 | −0.92 | −1.06 |
| 3.10 | −0.90 | −0.63 |
| 3.20 | −0.50 | 0.21 |
| 3.30 | −0.12 | 0.88 |
| 3.40 | −0.09 | 0.83 |
| 3.50 | −0.19 | 0.57 |
| 3.60 | −0.08 | 0.61 |
| 3.70 | 0.33 | 0.94 |
| 3.80 | 0.86 | 1.35 |
| 3.90 | 1.16 | 1.41 |
| 4.00 | 1.31 | 1.17 |
| 4.10 | 1.64 | 1.14 |
| 4.20 | 1.86 | 1.18 |
| 4.30 | 1.58 | 0.90 |
| 4.40 | 0.99 | 0.56 |
| 4.50 | 0.42 | 0.27 |
| 4.60 | −0.10 | −0.12 |
| 4.70 | −0.57 | −0.48 |
| 4.80 | −0.90 | −0.68 |
| 4.90 | −1.04 | −0.79 |
| 5.00 | −1.02 | −0.88 |
| 5.10 | −0.89 | −0.98 |
| 5.20 | −0.74 | −0.99 |
| 5.30 | −0.70 | −0.90 |
| 5.40 | −0.82 | −0.83 |
| 5.50 | −0.96 | −0.86 |
| 5.60 | −1.01 | −0.90 |
| 5.70 | −0.92 | −0.87 |
| 5.80 | −0.61 | −0.65 |
| 5.90 | −0.09 | −0.18 |
| 6.00 | 0.43 | 0.35 |
| 6.10 | 0.69 | 0.54 |
| 6.20 | 0.60 | 0.19 |
| 6.30 | 0.29 | −0.33 |
| 6.40 | −0.01 | −0.47 |
| 6.50 | −0.10 | −0.14 |
| 6.60 | 0.06 | 0.39 |
| 6.70 | 0.36 | 0.88 |
| 6.80 | 0.63 | 1.15 |
| 6.90 | 0.78 | 1.14 |
| 7.00 | 0.83 | 0.98 |
| 7.10 | 0.78 | 0.81 |
| 7.20 | 0.56 | 0.58 |
| 7.30 | 0.21 | 0.21 |
| 7.40 | −0.14 | −0.20 |
| 7.50 | −0.35 | −0.42 |
| 7.60 | −0.24 | −0.18 |
| 7.70 | 0.18 | 0.47 |
| 7.80 | 0.57 | 1.04 |
| 7.90 | 0.59 | 1.08 |
| 8.00 | 0.34 | 0.69 |

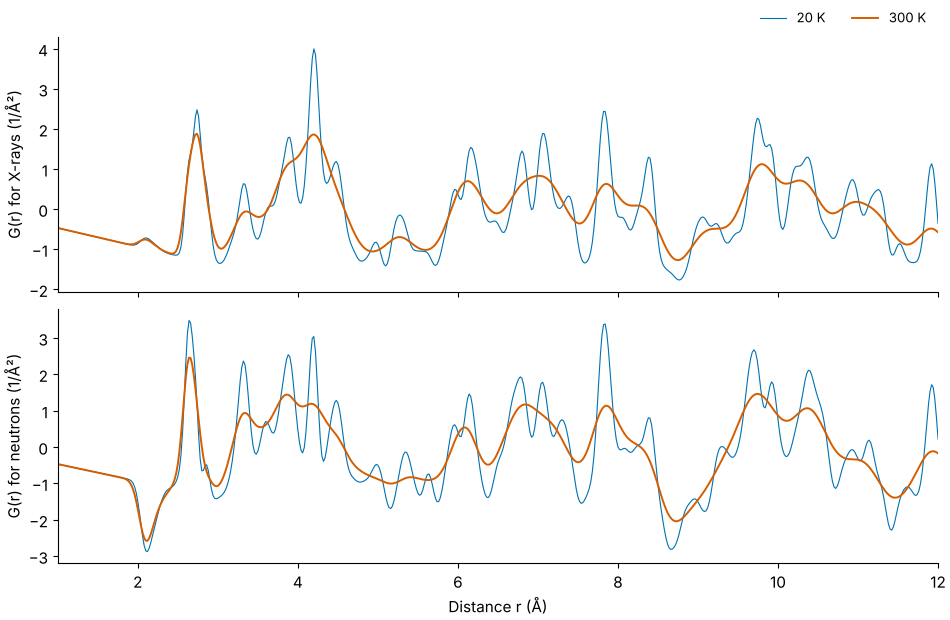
The reduced pair distribution function of S26 at 20 and 300 K, weighted for X-rays and for neutrons. The peaks' widths come from harmonic vibration alone, with no instrument's blur.

#### Kinetic energies and isotopes

An atom's kinetic energy K is half of its share of every mode's energy, and its mean force constant is its mass times its mean square angular frequency. K exceeds the classical 3kT/2 by an amount that, when hot, goes as the force constant over the mass, so among one element's sites the stiffest draws the heavy isotopes most. Modes too soft to count elsewhere are given their classical energy here. For a nominal isotope one unit heavier than the element's mean mass m, whether or not it has one, ln β = (K/kT − 3/2)/(m + 1), to first order in the mass. For the first site below at 300 K that is (44.170/25.852 − 1.5)/(19.00 + 1) = 10.43×10⁻³. Between two phases at equilibrium the difference of their 1000 ln β is the vibrational part of the fractionation, per thousand. In the heaviest elements the nucleus's size matters more.

| Element | Atoms | Nearest neighbour (Å) | K at 20 K (meV) | K at 300 K | K at 600 K | Force constant (N/m) | 1000 ln β at 300 K | At 600 K |
| --- | --- | --- | --- | --- | --- | --- | --- | --- |
| F | 1 | 2.080 | 23.690 | 44.170 | 80.335 | 85 | 10.43 | 2.69 |
| F | 1 | 2.077 | 24.008 | 44.321 | 80.415 | 87 | 10.72 | 2.77 |
| Mn | 1 | 2.080 | 14.857 | 41.129 | 78.753 | 105 | 1.63 | 0.41 |
| Mn | 1 | 2.077 | 15.430 | 41.253 | 78.816 | 110 | 1.71 | 0.44 |
| As | 1 | 2.616 | 14.240 | 40.814 | 78.585 | 123 | 1.04 | 0.26 |
| As | 1 | 2.623 | 13.061 | 40.488 | 78.419 | 103 | 0.87 | 0.22 |
| Te | 1 | 2.671 | 9.390 | 39.745 | 78.043 | 99 | 0.29 | 0.07 |
| Te | 1 | 2.706 | 8.561 | 39.575 | 77.957 | 81 | 0.24 | 0.06 |
| Te | 1 | 2.771 | 8.292 | 39.492 | 77.915 | 73 | 0.21 | 0.05 |
| Te | 1 | 2.764 | 8.484 | 39.534 | 77.936 | 77 | 0.23 | 0.06 |
| Te | 1 | 2.835 | 9.415 | 39.666 | 78.002 | 90 | 0.27 | 0.07 |
| Te | 1 | 2.616 | 9.633 | 39.806 | 78.075 | 105 | 0.31 | 0.08 |
| Te | 1 | 2.623 | 9.335 | 39.759 | 78.051 | 100 | 0.29 | 0.07 |
| Te | 1 | 2.713 | 8.842 | 39.643 | 77.992 | 88 | 0.26 | 0.07 |

### Limits

As a test, six supercells were drawn from the harmonic phonons' own distribution of displacements, with zero-point motion. This is the rms force that the harmonic constants miss in them, as a share of the whole, at the first of 100, 300 and 600 K where it passes 40%. A large share need not shift an element's mean frequency much.

| T (K) | All atoms of S26 | F | Mn | As | Te |
| --- | --- | --- | --- | --- | --- |
| 600 | 40% | 48% | 48% | 33% | 36% |

The motion is harmonic, so the peaks are symmetric. These values have no error bar of their own. For these phonons DFT's structure of S26 was relaxed afresh in the learned potential, which changed it by −1.8% in volume and up to 0.46 Å in an atom's place. The phonons are those of the result, which can differ from the search's structure too. With the force constants interpolated between the supercell's own wave vectors, S26 has imaginary modes down to 0.43i THz, which are left out of any sum that meets them. At q = (0, 0, 1/2) in the conventional cell's reciprocal axes, interpolation gives 0.43i THz, and a supercell that holds that wave vector gives 0.34 THz. So that mode is an artefact of the interpolation. False softness tends to overstate the atoms' thermal motion, and makes other values that hang on the lowest modes less sure. The potential has no spins, so magnetic order, its heat capacity and its coupling to the lattice are left out. In S26 40% of the rms force at 600 K isn't harmonic, so its values at that temperature and above are rough. No separate long-range electric term is added to the phonons, so the splitting of longitudinal from transverse optical modes is missing at Γ and rough near it. A shell ends at the widest gap in its distances that begins within 1.35 times the shortest. For loose contacts a small change of structure can move that end far, so their counts and means can't be compared between polymorphs. The F–F contacts stop at 2.639 Å, and the next is at 4.200 Å. The Te–F contacts stop at 3.305 Å, and the next is at 3.561 Å.
